# Simulated properties of Mg5V4SeS12, polymorph S12

The nominal charges in Mg5V4SeS12 are Mg +2, V +4, Se -2 and S -2. A structure search gave the polymorphs and their orderings their names. “The learned potential” is the interatomic potential of that search. Our DFT code, like VASP, is a plane-wave DFT code. r²SCAN+EpsX is a hybrid whose share of exact exchange is set by the crystal's calculated ε∞. These logs supplement a report on the compound, whose other calculations supply the inputs that aren't derived here.

S12, an ordered state, as relaxed in r²SCAN+rVV10 with no U, in fractional coordinates:
P1; a 6.778, b 6.805, c 21.180, α 88.0, β 89.0, γ 60.3
Mg 0.158 0.359 0.181
Mg 0.563 0.447 0.269
Mg 0.954 0.708 0.317
Mg 0.226 0.096 0.355
Mg 0.924 0.962 0.146
Mg 0.914 0.282 0.695
Mg 0.163 0.660 0.790
Mg 0.420 0.043 0.844
Mg 0.739 0.431 0.851
Mg 0.556 0.902 0.684
V 0.393 0.577 0.991
V 0.967 0.567 0.988
V 0.391 0.079 0.995
V 0.741 0.480 0.509
V 0.153 0.004 0.516
V 0.732 0.943 0.509
V 0.162 0.494 0.512
V 0.964 0.016 0.988
Se 0.531 0.300 0.670
Se 0.547 0.983 0.201
S 0.365 0.653 0.456
S 0.865 0.157 0.443
S 0.877 0.650 0.435
S 0.260 0.877 0.063
S 0.773 0.383 0.044
S 0.759 0.881 0.051
S 0.314 0.699 0.358
S 0.808 0.368 0.142
S 0.189 0.680 0.219
S 0.947 0.367 0.283
S 0.363 0.151 0.453
S 0.258 0.391 0.063
S 0.584 0.074 0.300
S 0.596 0.230 0.937
S 0.107 0.729 0.912
S 0.087 0.239 0.921
S 0.032 0.309 0.585
S 0.527 0.805 0.574
S 0.540 0.305 0.560
S 0.225 0.970 0.755
S 0.521 0.304 0.794
S 0.594 0.738 0.927
S 0.028 0.798 0.583
S 0.842 0.615 0.759
Mg has 4 or 5 Se/S at 2.39–2.72 Å; V has 6 S at 2.30–2.55 Å; S–S contacts of 2.10 Å; Se–S contacts of 2.26–2.62 Å; V–V contacts of 2.90 Å.
By those neighbours, the Mg polyhedra share corners and edges with one another and form sheets; the V polyhedra share edges with one another and form sheets. All the bonds between cations and anions together form a three-dimensional network.

A calculation below may use another cell or other axes, or relax the structure again.

## Magnetism of Mg5V4SeS12, polymorph S12

These runs look for the magnetic ground state. They fix a Hubbard U, try several fillings of the open shells, and go on to compare spin orders where there are any to compare.

Starting structure, polymorph S12, as r²SCAN+rVV10 relaxed it
atoms  volume (Å³ an atom)
44     19.264

Our DFT code, linear response in r²SCAN+U, polymorph S12, in a first state, with U in = V 4.0 eV, cell repeated 1×1×1
Crystal: 44 atoms, lattice volume = 847.627 Å³
V (atom 34 and its equivalents): n₀ = 3.6646, χ₀ = -0.4834 eV⁻¹, χ = -0.1421 eV⁻¹, U = 4.915 eV
V (atom 35 and its equivalents): n₀ = 3.6560, χ₀ = -0.4949 eV⁻¹, χ = -0.1430 eV⁻¹, U = 4.948 eV
V (atom 36 and its equivalents): n₀ = 3.4988, χ₀ = -0.3882 eV⁻¹, χ = -0.1461 eV⁻¹, U = 4.262 eV
V (atom 37 and its equivalents): n₀ = 3.6350, χ₀ = -0.5293 eV⁻¹, χ = -0.1564 eV⁻¹, U = 4.487 eV
V (atom 38 and its equivalents): n₀ = 3.5341, χ₀ = -0.4332 eV⁻¹, χ = -0.1465 eV⁻¹, U = 4.505 eV
V (atom 39 and its equivalents): n₀ = 3.5497, χ₀ = -0.4307 eV⁻¹, χ = -0.1488 eV⁻¹, U = 4.387 eV
V (atom 40 and its equivalents): n₀ = 3.5921, χ₀ = -0.4544 eV⁻¹, χ = -0.1533 eV⁻¹, U = 4.304 eV
V (atom 41 and its equivalents): n₀ = 3.6356, χ₀ = -0.5249 eV⁻¹, χ = -0.1510 eV⁻¹, U = 4.696 eV

Our DFT code, linear response in r²SCAN+U, polymorph S12, in the lowest state of the search below, with U in = V 4.56 eV, cell repeated 1×1×1
Crystal: 44 atoms, lattice volume = 847.627 Å³
V (atom 34 and its equivalents): n₀ = 3.6717, χ₀ = -0.4082 eV⁻¹, χ = -0.1349 eV⁻¹, U = 4.927 eV
V (atom 35 and its equivalents): n₀ = 3.6416, χ₀ = -0.4546 eV⁻¹, χ = -0.1406 eV⁻¹, U = 4.893 eV
V (atom 36 and its equivalents): n₀ = 3.4738, χ₀ = -0.3592 eV⁻¹, χ = -0.1409 eV⁻¹, U = 4.310 eV
V (atom 37 and its equivalents): n₀ = 3.5314, χ₀ = -0.4028 eV⁻¹, χ = -0.1470 eV⁻¹, U = 4.311 eV
V (atom 38 and its equivalents): n₀ = 3.5093, χ₀ = -0.3686 eV⁻¹, χ = -0.1420 eV⁻¹, U = 4.325 eV
V (atom 39 and its equivalents): n₀ = 3.5027, χ₀ = -0.3719 eV⁻¹, χ = -0.1398 eV⁻¹, U = 4.461 eV
V (atom 40 and its equivalents): n₀ = 3.5480, χ₀ = -0.4158 eV⁻¹, χ = -0.1450 eV⁻¹, U = 4.485 eV
V (atom 41 and its equivalents): n₀ = 3.5752, χ₀ = -0.4582 eV⁻¹, χ = -0.1499 eV⁻¹, U = 4.480 eV



Occupation-matrix control in r²SCAN+U, polymorph S12, V with 1 electrons on one of the cell's eight V ions, over which the whole cell's energy is shared, while the others start as they last ended: 5 of 5 starts converged (the shell has 5 high-spin fillings), and the lowest 5 are listed
start            above lowest (eV an ion)  gap (eV)  moments (μB)
↑ xy, ↓ none     0.0000                    0.00      S |m| 0.00 to 0.18 V |m| 1.82 to 2.14
↑ x2-y2, ↓ none  0.0000                    0.00      S |m| 0.00 to 0.18 V |m| 1.82 to 2.15
↑ yz, ↓ none     0.0001                    0.00      S |m| 0.00 to 0.19 V |m| 1.82 to 2.14
↑ xz, ↓ none     0.0666                    0.45      S |m| 0.00 to 0.13 V |m| 1.81 to 1.90
↑ z2, ↓ none     0.0666                    0.45      S |m| 0.00 to 0.13 V |m| 1.81 to 1.90

Occupation-matrix control in r²SCAN+U, polymorph S12, V with 2 electrons on seven of the cell's eight V ions, over which the whole cell's energy is shared, while the others start as they last ended: 12 of 12 starts converged (the shell has 10 high-spin fillings), and the lowest 10 are listed. Heights are counted from the state that the search began with, which lies below them all
start               above lowest (eV an ion)  gap (eV)  moments (μB)
↑ yz xy, ↓ none     0.0002                    0.00      S |m| 0.00 to 0.19 V |m| 1.82 to 2.13
↑ z2 yz, ↓ none     0.0002                    0.00      S |m| 0.00 to 0.19 V |m| 1.82 to 2.13
↑ x2-y2 xy, ↓ none  0.0002                    0.00      S |m| 0.00 to 0.19 V |m| 1.82 to 2.13
↑ z2 xz, ↓ none     0.0071                    0.35      S |m| 0.00 to 0.12 V |m| 1.81 to 1.92
↑ xz xy, ↓ none     0.0077                    0.00      S |m| 0.00 to 0.17 V |m| 1.82 to 2.16
↑ z2 xy, ↓ none     0.0077                    0.00      S |m| 0.00 to 0.17 V |m| 1.82 to 2.16
↑ yz x2-y2, ↓ none  0.0078                    0.00      S |m| 0.00 to 0.18 V |m| 1.82 to 2.15
↑ xz yz, ↓ none     0.0131                    0.00      S |m| 0.00 to 0.17 V |m| 1.82 to 2.14
↑ xz x2-y2, ↓ none  0.0154                    0.00      S |m| 0.00 to 0.20 V |m| 1.81 to 2.17
↑ z2 x2-y2, ↓ none  0.0204                    0.00      S |m| 0.00 to 0.16 V |m| 1.77 to 2.22

The routes to the ground state at that U, polymorph S12. Each is named for its start, which the run is free to leave. The fillings tried have the nominal charge's count of electrons, or one within an electron of it. Where none of them beat the state that the search began with, an element's lowest filling is that state's
route                          E (eV)         gap (eV)  moments (μB)
lowest of all                  -75324.15568   0.0       S |m| 0.00 to 0.18 V +2.15,+2.10,+1.90,+1.89,+1.82,+1.83,+1.86,+1.95
each element's lowest filling  -75324.15568   0.0       S |m| 0.00 to 0.18 V +2.15,+2.10,+1.90,+1.89,+1.82,+1.83,+1.86,+1.95
Our code's search              -75324.06486   0.0       S |m| 0.00 to 0.20 V +1.87,+1.82,+1.89,+2.17,+1.81,+1.86,+2.01,+1.89
U-ramping                      not converged            none

Unlike fillings after relaxation of the cell and atoms in r²SCAN+U+D4, polymorph S12. The spin orders are calculated on filling 1
state                      atoms  volume (Å³ an atom)  space group  E (eV)        gap (eV)  moments (μB)
filling 1                  44     20.716               P1           -75332.58702  0.484     S |m| 0.00 to 0.27 V +2.47,+1.95,+1.94,+1.90,+1.94,+1.92,+1.92,+1.91
filling 2 (stopped short)  44     19.264               P1           -75329.14697  0.363     S |m| 0.00 to 0.12 V +1.91,+1.88,+1.87,+1.88,+1.82,+1.82,+1.85,+1.84
filling 3 (stopped short)  44     19.264               P1           -75329.07403  0.493     S |m| 0.00 to 0.13 V +1.78,+1.88,+1.87,+1.88,+1.82,+1.82,+1.85,+1.90

The primitive cell to which the supercells and wavevectors below refer, and its spins, polymorph S12
a =   7.0362   0.0340  -0.0510  (Å; length 7.036)
b =   3.5304   6.2840   0.1399  (Å; length 7.209)
c =   0.4081   1.0320  20.6953  (Å; length 20.725)
element  fractional position   moment (μB)
V        0.3630 0.5911 0.9923  +2.47
V        0.9028 0.5776 0.9861  +1.95
V        0.3864 0.0725 0.9997  +1.94
V        0.7569 0.4556 0.5082  +1.90
V        0.2314 0.9656 0.5174  +1.94
V        0.7500 0.9550 0.5087  +1.92
V        0.2179 0.4759 0.5124  +1.92
V        0.9031 0.0589 0.9836  +1.91

Our DFT code, HSE06, polymorph S12, the lowest order, run in supercell 100/010/001
Crystal: 44 atoms, lattice volume = 911.497 Å³
Magnetization: 0.0000 μB (190.0000 up, 190.0000 down)
Absolute magnetization: 19.8164 μB (∫|ρ↑−ρ↓|, with the PAW one-centre terms)
E sigma→0 (E₀):  -75183.754948 eV

Our DFT code, HSE06, polymorph S12, a rival (uddududu in 100/010/001), run in supercell 100/010/001
Crystal: 44 atoms, lattice volume = 911.497 Å³
Magnetization: 0.0000 μB (190.0000 up, 190.0000 down)
Absolute magnetization: 18.9110 μB (∫|ρ↑−ρ↓|, with the PAW one-centre terms)
E sigma→0 (E₀):  -75183.852458 eV

That rival above the lowest order, polymorph S12. It is the closest among the orders that fit one supercell with the lowest, kept their moments before the hybrid and differ from it in the fitted pairs' alignments. The hybrid's difference is rounded to a hundredth of a meV
functional  meV a primitive cell
r²SCAN+U    16.747
HSE06       -97.510

No Monte Carlo for polymorph S12, as the fit doesn't determine the couplings: it misses an order that is left out by over two fifths of the rms energy
range of the orders' energies, a spin, over k_B (K): 293

The lowest order after its own relaxation in r²SCAN+U+D4, polymorph S12
state         atoms  volume (Å³ an atom)  space group  E (eV)        gap (eV)  moments (μB)
lowest order  44     20.739               P1           -75332.55338  0.493     S |m| 0.00 to 0.28 V +2.47,+1.95,+1.94,-1.91,-1.94,-1.95,-1.92,+1.91



Our DFT code, the lowest of the runs with spin–orbit coupling, polymorph S12. Fully relativistic potentials give this energy a zero of its own.
r²SCAN+U gives a shell that isn't half full too little orbital moment, in an f shell by several times, so its orbital and total moments here are unreliable
Magnetization: |M| = 1.4955 μB,  M = (+0.3215, -0.4340, -1.3946) μB
E sigma→0 (E₀):  -75305.616239 eV
--- Hubbard shell moments (per corrected site; Tr N in electrons; μ in μ_B) ---
  shell 0 (V): Tr N=3.6016  μ_S=(+0.6144, -0.8284, -2.7180)  μ_L=(-0.0077, +0.0088, +0.0247)  μ=(+0.6067, -0.8196, -2.6933)
  shell 1 (V): Tr N=3.3988  μ_S=(+0.4852, -0.6542, -2.1475)  μ_L=(-0.0031, +0.0003, +0.0287)  μ=(+0.4820, -0.6539, -2.1188)
  shell 2 (V): Tr N=3.6147  μ_S=(+0.6009, -0.8099, -2.6605)  μ_L=(-0.0100, +0.0118, +0.0294)  μ=(+0.5908, -0.7981, -2.6311)
  shell 3 (V): Tr N=3.5722  μ_S=(-0.5711, +0.7694, +2.5273)  μ_L=(+0.0061, -0.0074, -0.0519)  μ=(-0.5650, +0.7620, +2.4753)
  shell 4 (V): Tr N=3.4009  μ_S=(-0.4796, +0.6468, +2.1229)  μ_L=(+0.0071, +0.0012, -0.0229)  μ=(-0.4725, +0.6480, +2.1000)
  (the other shells' lines are left out)

Our DFT code, high-frequency dielectric tensor by linear response in HSE06, polymorph S12, and the hybrid's share of exact exchange
  6.616   -0.402    0.022
 -0.402    6.439    0.354
  0.022    0.354    7.696
3 / trace = 3 / 20.751 = 0.145
Our DFT code warned that the k-mesh looks too coarse for this response.

### Limits

An order is the lowest only among the collinear ones that were tried, and on the one state of the open shells that they started from. Any temperature is for classical spins with fitted couplings. For an open f shell that isn't half filled, those leave out the shell's large anisotropy, and the temperature is no prediction.

## Charges and bonding of Mg5V4SeS12 in polymorph S12

It is one ordered structure, in space group P1.

Bader's analysis divides space at the surfaces across which the electron density has no gradient, so that each nucleus has a basin. The basins were found in the density of all electrons, rebuilt from the projector-augmented waves, with the weights of Yu and Trinkle in critic2. The smooth valence density was then added up in them, since a grid can't resolve the cusps at the nuclei.

The cell has 44 atoms, and these vectors in Å, which fix the axes x, y and z and all fractional coordinates: a₁ = (6.7777, 0.0021, -0.0259); a₂ = (3.3736, 5.9093, 0.0217); a₃ = (0.4681, 0.5267, 21.1683). The density is that of r²SCAN+rVV10 in VASP at 600 eV, on a 3×3×1 mesh of k-points, and is tabulated on a grid of 120×120×360 points. A Hubbard U − J of 4.6 eV on the d shell of V is added, as calculated in VASP for this composition, chosen within the range tried to match HSE06's gap, and the structure is kept as it was relaxed, without a U and with the relaxation's own spins. The spins are in the lowest collinear order that was found for a cell of 44 atoms, with opposed sublattices.

```
       N       E                     dE             d eps       ncg     rms          rms(c)
DAV:   1    -0.413963043162E+03   -0.41396E+03   -0.21828E-04  5088   0.103E-01    0.130E-02
DAV:   2    -0.413963043026E+03    0.13567E-06   -0.10581E-05  3116   0.438E-02    0.105E-02
DAV:   3    -0.413963041695E+03    0.13311E-05   -0.68016E-06  2928   0.409E-02    0.520E-03
DAV:   4    -0.413963042468E+03   -0.77309E-06   -0.73331E-06  2800   0.300E-02    0.478E-03
DAV:   5    -0.413963043128E+03   -0.65982E-06   -0.50400E-06  2664   0.306E-02
   1 F= -.41396304E+03 E0= -.41396304E+03  d E =-.767267E-24  mag=    -0.0000
```

This is critic2's table, with the atoms in order of atomic number. Volumes are in bohr³, each of 0.14818 Å³. The last column has the valence electrons in each basin, and the columns cp, ncp and mult, which label the sites, aren't used. Nor are Pop and Lap, the sums of the whole density and its Laplacian, which the cusps spoil.

```
* Integrated atomic properties
# Integrable properties 1 to 4
# Id   cp   ncp   Name  Z   mult     Volume            Pop             Lap          electrons
  1    1    1      Mg   12  --   4.26959831E+01  1.04591169E+01  1.55006924E+00  3.74701882E-01
  2    2    2      Mg   12  --   4.52582214E+01  1.02655081E+01  6.36911067E-01  3.60242360E-01
  3    3    3      Mg   12  --   4.29092404E+01  1.03323245E+01  6.64897165E-01  3.59190628E-01
  4    4    4      Mg   12  --   4.24978939E+01  1.03027779E+01  6.67262920E-01  3.68773446E-01
  5    5    5      Mg   12  --   4.23866016E+01  1.02325266E+01  6.81900849E-01  3.68849358E-01
  6    6    6      Mg   12  --   4.58730792E+01  1.03141676E+01  1.75872090E+00  3.77037238E-01
  7    7    7      Mg   12  --   4.71877710E+01  1.02539698E+01  1.45924790E+00  3.71615275E-01
  8    8    8      Mg   12  --   4.35002584E+01  1.02681310E+01 -1.21777029E-01  3.62888376E-01
  9    9    9      Mg   12  --   4.24701849E+01  1.02689933E+01  5.82110290E-02  3.60883831E-01
  10   10   10     Mg   12  --   4.72899138E+01  1.03457776E+01  3.46667753E+00  3.74233304E-01
  11   11   11     S    16  --   1.27810081E+02  1.65904142E+01 -3.36609907E-02  6.61545433E+00
  12   12   12     S    16  --   1.69900154E+02  1.69537742E+01  6.12628752E-01  7.13080394E+00
  13   13   13     S    16  --   1.67385622E+02  1.70911240E+01 -2.08919827E+00  7.20062575E+00
  14   14   14     S    16  --   1.68107987E+02  1.69033862E+01 -4.78729183E-01  7.15370401E+00
  15   15   15     S    16  --   1.29087061E+02  1.65741075E+01  3.22665190E-01  6.65132696E+00
  16   16   16     S    16  --   1.59744557E+02  1.69761645E+01 -1.71745333E-01  7.16128262E+00
  17   17   17     S    16  --   1.92643148E+02  1.68208760E+01  1.03230605E+00  6.85215915E+00
  18   18   18     S    16  --   1.92560309E+02  1.70336252E+01  2.10032317E-01  6.76172101E+00
  19   19   19     S    16  --   2.29197169E+02  1.74777668E+01 -1.60654474E-01  7.54835563E+00
  20   20   20     S    16  --   2.29944986E+02  1.78349799E+01 -7.52798774E-01  7.54420812E+00
  21   21   21     S    16  --   1.63008007E+02  1.71469840E+01 -1.64079152E+00  7.21574039E+00
  22   22   22     S    16  --   1.64161161E+02  1.70722704E+01 -1.59281092E+00  7.15671415E+00
  23   23   23     S    16  --   2.01667246E+02  1.80281948E+01 -1.90140342E+00  6.99946243E+00
  24   24   24     S    16  --   1.50886740E+02  1.70663476E+01 -5.51921718E-01  7.17709901E+00
  25   25   25     S    16  --   1.75420538E+02  1.69741430E+01  8.62502673E-01  7.20254051E+00
  26   26   26     S    16  --   1.68655273E+02  1.71087217E+01 -5.27607532E-01  7.34884009E+00
  27   27   27     S    16  --   1.71891189E+02  1.73988569E+01  1.39106923E+00  7.22604377E+00
  28   28   28     S    16  --   1.73002997E+02  1.70047815E+01 -1.21216121E+00  7.22868923E+00
  29   29   29     S    16  --   1.31669168E+02  1.66644272E+01 -1.31152040E-01  6.82899304E+00
  30   30   30     S    16  --   2.56140729E+02  1.75010713E+01 -1.03216297E+00  7.60732913E+00
  31   31   31     S    16  --   2.15107233E+02  1.72515708E+01 -2.04280398E-01  7.39545278E+00
  32   32   32     S    16  --   1.68071808E+02  1.73549684E+01  2.05687870E-01  7.35955141E+00
  33   33   33     S    16  --   1.83039718E+02  1.70909494E+01 -3.26475907E-01  7.10075095E+00
  34   34   34     S    16  --   2.56227447E+02  1.77724111E+01 -2.65287027E-01  7.61919280E+00
  35   35   35     V    23  --   6.13008692E+01  2.18442509E+01  4.33759767E-01  1.13851834E+01
  36   36   36     V    23  --   6.13255825E+01  2.12566647E+01  7.50212968E-02  1.13882539E+01
  37   37   37     V    23  --   6.14967386E+01  2.08839687E+01  5.19783409E-01  1.13467846E+01
  38   38   38     V    23  --   6.11371992E+01  2.09518880E+01  5.41704059E-01  1.13738535E+01
  39   39   39     V    23  --   6.10427113E+01  2.10477159E+01  8.15352859E-01  1.13661758E+01
  40   40   40     V    23  --   6.11114506E+01  2.30178727E+01  1.72429781E+00  1.13736171E+01
  41   41   41     V    23  --   6.04302475E+01  2.07443523E+01  5.47755326E-01  1.13875615E+01
  42   42   42     V    23  --   6.12533754E+01  2.08208145E+01  2.52740745E-01  1.13866894E+01
  43   43   43     Se   34  --   2.19757601E+02  3.49692362E+01 -5.48734527E+00  6.58742585E+00
  44   44   44     Se   34  --   2.23816968E+02  3.48300069E+01 -1.80924195E+00  6.63999831E+00
------------------------------------------------------------------------------------------------
  Sum                            5.72007222E+03  7.55101980E+02 -7.55373541E-12  2.80000000E+02
```

critic2 took 13.2 s, reading the grids included, with 16 threads (AMD EPYC).

The basins hold 280.000 of the cell's 280 valence electrons, and fill 847.63 of its 847.63 Å³. An atom's charge is the valence count that the calculation gives it, less the electrons N in its basin. Its radius is that of a sphere of the basin's volume.

The moments are sums of VASP's spin density in soft-edged spheres round the atoms, as large as can be without overlapping (radii V 1.04 Å). They miss the spin between the spheres, so they can lie below VASP's projected moments.

| Site | Atoms | Fractional position | Valence | N | Charge (e) | Volume (Å³) | Radius (Å) | Moment in a sphere (μB) |
| --- | --- | --- | --- | --- | --- | --- | --- | --- |
| Mg1 | 1 | 0.158 0.359 0.181 | 2 | 0.375 | +1.625 | 6.33 | 1.15 | 0.00 |
| Mg2 | 1 | 0.563 0.447 0.269 | 2 | 0.360 | +1.640 | 6.71 | 1.17 | 0.00 |
| Mg3 | 1 | 0.954 0.708 0.317 | 2 | 0.359 | +1.641 | 6.36 | 1.15 | 0.00 |
| Mg4 | 1 | 0.226 0.096 0.355 | 2 | 0.369 | +1.631 | 6.30 | 1.15 | 0.00 |
| Mg5 | 1 | 0.924 0.962 0.146 | 2 | 0.369 | +1.631 | 6.28 | 1.14 | 0.00 |
| Mg6 | 1 | 0.914 0.282 0.695 | 2 | 0.377 | +1.623 | 6.80 | 1.18 | 0.00 |
| Mg7 | 1 | 0.163 0.660 0.790 | 2 | 0.372 | +1.628 | 6.99 | 1.19 | 0.00 |
| Mg8 | 1 | 0.420 0.043 0.844 | 2 | 0.363 | +1.637 | 6.45 | 1.15 | 0.00 |
| Mg9 | 1 | 0.739 0.431 0.851 | 2 | 0.361 | +1.639 | 6.29 | 1.15 | 0.00 |
| Mg10 | 1 | 0.556 0.902 0.684 | 2 | 0.374 | +1.626 | 7.01 | 1.19 | 0.00 |
| V1 | 1 | 0.393 0.577 0.991 | 13 | 11.385 | +1.615 | 9.08 | 1.29 | +1.76 |
| V2 | 1 | 0.967 0.567 0.988 | 13 | 11.388 | +1.612 | 9.09 | 1.29 | +1.79 |
| V3 | 1 | 0.391 0.079 0.995 | 13 | 11.347 | +1.653 | 9.11 | 1.30 | +1.79 |
| V4 | 1 | 0.741 0.480 0.509 | 13 | 11.374 | +1.626 | 9.06 | 1.29 | -1.74 |
| V5 | 1 | 0.153 0.004 0.516 | 13 | 11.366 | +1.634 | 9.05 | 1.29 | -1.74 |
| V6 | 1 | 0.732 0.943 0.509 | 13 | 11.374 | +1.626 | 9.06 | 1.29 | -1.77 |
| V7 | 1 | 0.162 0.494 0.512 | 13 | 11.388 | +1.612 | 8.95 | 1.29 | -1.77 |
| V8 | 1 | 0.964 0.016 0.988 | 13 | 11.387 | +1.613 | 9.08 | 1.29 | +1.72 |
| Se1 | 1 | 0.531 0.300 0.670 | 6 | 6.587 | -0.587 | 32.56 | 1.98 | -0.01 |
| Se2 | 1 | 0.547 0.983 0.201 | 6 | 6.640 | -0.640 | 33.17 | 1.99 | 0.00 |
| S1 | 1 | 0.365 0.653 0.456 | 6 | 6.615 | -0.615 | 18.94 | 1.65 | +0.04 |
| S2 | 1 | 0.865 0.157 0.443 | 6 | 7.131 | -1.131 | 25.18 | 1.82 | +0.06 |
| S3 | 1 | 0.877 0.650 0.435 | 6 | 7.201 | -1.201 | 24.80 | 1.81 | +0.04 |
| S4 | 1 | 0.260 0.877 0.063 | 6 | 7.154 | -1.154 | 24.91 | 1.81 | -0.04 |
| S5 | 1 | 0.773 0.383 0.044 | 6 | 6.651 | -0.651 | 19.13 | 1.66 | -0.06 |
| S6 | 1 | 0.759 0.881 0.051 | 6 | 7.161 | -1.161 | 23.67 | 1.78 | -0.05 |
| S7 | 1 | 0.314 0.699 0.358 | 6 | 6.852 | -0.852 | 28.55 | 1.90 | -0.01 |
| S8 | 1 | 0.808 0.368 0.142 | 6 | 6.762 | -0.762 | 28.53 | 1.90 | 0.00 |
| S9 | 1 | 0.189 0.680 0.219 | 6 | 7.548 | -1.548 | 33.96 | 2.01 | 0.00 |
| S10 | 1 | 0.947 0.367 0.283 | 6 | 7.544 | -1.544 | 34.07 | 2.01 | 0.00 |
| S11 | 1 | 0.363 0.151 0.453 | 6 | 7.216 | -1.216 | 24.16 | 1.79 | +0.03 |
| S12 | 1 | 0.258 0.391 0.063 | 6 | 7.157 | -1.157 | 24.33 | 1.80 | -0.03 |
| S13 | 1 | 0.584 0.074 0.300 | 6 | 7.000 | -1.000 | 29.88 | 1.93 | 0.00 |
| S14 | 1 | 0.596 0.230 0.937 | 6 | 7.177 | -1.177 | 22.36 | 1.75 | -0.03 |
| S15 | 1 | 0.107 0.729 0.912 | 6 | 7.202 | -1.202 | 25.99 | 1.84 | -0.07 |
| S16 | 1 | 0.087 0.239 0.921 | 6 | 7.349 | -1.349 | 24.99 | 1.81 | -0.01 |
| S17 | 1 | 0.032 0.309 0.585 | 6 | 7.226 | -1.226 | 25.47 | 1.83 | +0.05 |
| S18 | 1 | 0.527 0.805 0.574 | 6 | 7.229 | -1.229 | 25.64 | 1.83 | +0.03 |
| S19 | 1 | 0.540 0.305 0.560 | 6 | 6.829 | -0.829 | 19.51 | 1.67 | +0.05 |
| S20 | 1 | 0.225 0.970 0.755 | 6 | 7.607 | -1.607 | 37.96 | 2.08 | 0.00 |
| S21 | 1 | 0.521 0.304 0.794 | 6 | 7.396 | -1.396 | 31.88 | 1.97 | -0.01 |
| S22 | 1 | 0.594 0.738 0.927 | 6 | 7.360 | -1.360 | 24.91 | 1.81 | -0.01 |
| S23 | 1 | 0.028 0.798 0.583 | 6 | 7.101 | -1.101 | 27.12 | 1.86 | +0.05 |
| S24 | 1 | 0.842 0.615 0.759 | 6 | 7.619 | -1.619 | 37.97 | 2.09 | 0.00 |

For an error bar the charges were found again in r²SCAN+U with lighter settings: 500 eV, a 2×2×1 mesh, a grid of 96×96×300 points and no rVV10.

```
* Integrated atomic properties
# Integrable properties 1 to 4
# Id   cp   ncp   Name  Z   mult     Volume            Pop             Lap          electrons
  1    1    1      Mg   12  --   4.28329700E+01  1.01753322E+01 -1.02252395E+00  3.74750081E-01
  2    2    2      Mg   12  --   4.53079341E+01  1.03559650E+01 -1.12380834E-01  3.59789294E-01
  3    3    3      Mg   12  --   4.30690920E+01  1.03366315E+01 -1.89307690E+00  3.61646492E-01
  4    4    4      Mg   12  --   4.27754892E+01  1.02143283E+01  1.66678175E+00  3.71673120E-01
  5    5    5      Mg   12  --   4.25601871E+01  1.02790354E+01  8.05517557E-01  3.69664011E-01
  6    6    6      Mg   12  --   4.60973030E+01  1.02684368E+01  6.40891326E+00  3.78874398E-01
  7    7    7      Mg   12  --   4.71565720E+01  1.04293570E+01 -3.64360151E+00  3.70863189E-01
  8    8    8      Mg   12  --   4.37919886E+01  1.03984153E+01 -6.48795187E-01  3.63741318E-01
  9    9    9      Mg   12  --   4.27297675E+01  1.02943238E+01  3.47765758E-01  3.60392076E-01
  10   10   10     Mg   12  --   4.75700059E+01  1.03283892E+01  1.11307999E+01  3.76374677E-01
  11   11   11     S    16  --   1.27979548E+02  1.69273724E+01 -4.35642702E-01  6.62494286E+00
  12   12   12     S    16  --   1.68414820E+02  1.83595773E+01 -5.56100334E+00  7.07336334E+00
  13   13   13     S    16  --   1.66700539E+02  1.66878706E+01  3.68123501E+00  7.17258061E+00
  14   14   14     S    16  --   1.68289221E+02  1.76822578E+01  3.83765612E-02  7.14734163E+00
  15   15   15     S    16  --   1.28986083E+02  1.75976236E+01 -3.64426689E-01  6.64457896E+00
  16   16   16     S    16  --   1.59622932E+02  1.66890502E+01  8.15988484E-01  7.14291657E+00
  17   17   17     S    16  --   1.92108189E+02  1.68120825E+01  1.06881957E+00  6.83688929E+00
  18   18   18     S    16  --   1.93504820E+02  1.65364342E+01  3.23873481E-01  6.78542914E+00
  19   19   19     S    16  --   2.28682612E+02  1.72664072E+01  1.35731719E+00  7.54164979E+00
  20   20   20     S    16  --   2.30130814E+02  1.88869374E+01 -8.46276440E-01  7.55112696E+00
  21   21   21     S    16  --   1.62308022E+02  1.72462365E+01  2.71077119E+00  7.19240535E+00
  22   22   22     S    16  --   1.64644060E+02  1.69048349E+01 -2.00522745E+00  7.15098480E+00
  23   23   23     S    16  --   2.02399514E+02  1.93033135E+01 -5.79877646E-01  7.02386617E+00
  24   24   24     S    16  --   1.50843745E+02  1.77821993E+01 -2.34822226E+00  7.15656414E+00
  25   25   25     S    16  --   1.76807315E+02  1.71482713E+01  5.31620772E-01  7.22759035E+00
  26   26   26     S    16  --   1.68608479E+02  1.72779968E+01  1.66447309E+00  7.33210381E+00
  27   27   27     S    16  --   1.71231765E+02  1.68809553E+01  8.81863539E-01  7.20544735E+00
  28   28   28     S    16  --   1.72288378E+02  1.74693770E+01  3.32093916E+00  7.20591381E+00
  29   29   29     S    16  --   1.31753193E+02  1.76038894E+01 -5.08784060E+00  6.83290290E+00
  30   30   30     S    16  --   2.56037459E+02  1.73038518E+01  6.92276572E-01  7.60968350E+00
  31   31   31     S    16  --   2.13934930E+02  1.87851585E+01  2.90681934E-01  7.36387301E+00
  32   32   32     S    16  --   1.68331066E+02  1.78476291E+01 -3.51095258E-01  7.36024978E+00
  33   33   33     S    16  --   1.81054712E+02  1.67950230E+01 -8.79139806E-01  7.03255312E+00
  34   34   34     S    16  --   2.56201246E+02  1.78271956E+01  1.68168654E+00  7.62020385E+00
  35   35   35     V    23  --   6.28387060E+01  2.06147378E+01  9.15545132E-01  1.14943033E+01
  36   36   36     V    23  --   6.17566982E+01  2.07714907E+01 -7.31431622E-01  1.14223695E+01
  37   37   37     V    23  --   6.14109517E+01  2.02915394E+01  1.05377299E+00  1.13410106E+01
  38   38   38     V    23  --   6.16484285E+01  2.19141309E+01 -2.12872149E-01  1.14160502E+01
  39   39   39     V    23  --   6.07991428E+01  2.12940141E+01  6.44933319E-02  1.13497143E+01
  40   40   40     V    23  --   6.10439744E+01  2.04559643E+01  2.90276022E-01  1.13645010E+01
  41   41   41     V    23  --   6.15701242E+01  2.05082769E+01  1.50079104E+00  1.14585914E+01
  42   42   42     V    23  --   6.16554385E+01  2.04703327E+01  1.13787364E+00  1.14260923E+01
  43   43   43     Se   34  --   2.19761124E+02  4.25596644E+01 -1.61576015E+01  6.58844836E+00
  44   44   44     Se   34  --   2.22832860E+02  3.36429150E+01 -1.50141761E+00  6.61598592E+00
------------------------------------------------------------------------------------------------
  Sum                            5.72007222E+03  7.65224826E+02 -1.36479716E-11  2.79999997E+02
```

critic2 took 12.4 s, reading the grids included, with 16 threads (AMD EPYC).

The error bar is the size of the change in each element's mean. It covers the settings, but neither the functional nor the choice of how to divide space.

| Element | First run (e) | Lighter settings (e) | ± |
| --- | --- | --- | --- |
| Mg | +1.632 | +1.631 | 0.001 |
| V | +1.624 | +1.591 | 0.033 |
| Se | -0.614 | -0.602 | 0.011 |
| S | -1.170 | -1.160 | 0.010 |

Hirshfeld's rule divides space otherwise. It shares the density at each point among the atoms in proportion to their free, neutral densities, and usually gives smaller charges. Here it was applied to the smooth valence density of the first run.

```
* Integrated atomic properties
# Integrable properties 1 to 4
# Id   cp   ncp   Name  Z   mult     Volume            Pop             Lap          electrons
  1    1    1      Mg   12  --   1.35572323E+02  1.18500960E+01  1.76023146E+00  1.78051283E+00
  2    2    2      Mg   12  --   1.48139125E+02  1.16175392E+01  1.76481383E+00  1.73013337E+00
  3    3    3      Mg   12  --   1.37341025E+02  1.17054875E+01  1.78488847E+00  1.74989663E+00
  4    4    4      Mg   12  --   1.36323496E+02  1.16745655E+01  1.76707029E+00  1.76447053E+00
  5    5    5      Mg   12  --   1.33607501E+02  1.16138666E+01  1.76072453E+00  1.77053674E+00
  6    6    6      Mg   12  --   1.50477125E+02  1.16498209E+01  1.67829806E+00  1.72647567E+00
  7    7    7      Mg   12  --   1.59926751E+02  1.15778196E+01  1.65206608E+00  1.71296512E+00
  8    8    8      Mg   12  --   1.33537965E+02  1.16211367E+01  1.67220676E+00  1.73891466E+00
  9    9    9      Mg   12  --   1.29085505E+02  1.16293033E+01  1.66461329E+00  1.74587141E+00
  10   10   10     Mg   12  --   1.52031072E+02  1.16717118E+01  1.69173992E+00  1.71234270E+00
  11   11   11     S    16  --   1.08639195E+02  1.59775850E+01 -6.89906549E-01  6.01590140E+00
  12   12   12     S    16  --   1.27889446E+02  1.60047286E+01 -9.66053175E-01  6.19668136E+00
  13   13   13     S    16  --   1.22716947E+02  1.60558163E+01 -1.00592380E+00  6.17926130E+00
  14   14   14     S    16  --   1.26957363E+02  1.59105568E+01 -9.75253277E-01  6.17508141E+00
  15   15   15     S    16  --   1.08726902E+02  1.59262415E+01 -7.54900537E-01  6.01537091E+00
  16   16   16     S    16  --   1.18646314E+02  1.59751596E+01 -1.01177347E+00  6.17181746E+00
  17   17   17     S    16  --   1.36058927E+02  1.60398397E+01 -1.03677455E+00  6.06049598E+00
  18   18   18     S    16  --   1.42029406E+02  1.63573419E+01 -9.26998150E-01  6.07657111E+00
  19   19   19     S    16  --   1.45312875E+02  1.62169768E+01 -1.43294688E+00  6.26984364E+00
  20   20   20     S    16  --   1.43055733E+02  1.65651968E+01 -1.45996058E+00  6.25538373E+00
  21   21   21     S    16  --   1.18980578E+02  1.61273613E+01 -1.06931113E+00  6.20454161E+00
  22   22   22     S    16  --   1.21973118E+02  1.60773205E+01 -9.80229119E-01  6.17527359E+00
  23   23   23     S    16  --   1.41371093E+02  1.71314671E+01 -1.10382128E+00  6.08546827E+00
  24   24   24     S    16  --   1.11984775E+02  1.60673065E+01 -1.09199484E+00  6.18969457E+00
  25   25   25     S    16  --   1.25312907E+02  1.59118348E+01 -1.09483230E+00  6.15394899E+00
  26   26   26     S    16  --   1.15417940E+02  1.59184124E+01 -1.27808808E+00  6.16615067E+00
  27   27   27     S    16  --   1.22623911E+02  1.63310347E+01 -1.05470062E+00  6.16987967E+00
  28   28   28     S    16  --   1.22411034E+02  1.59649851E+01 -1.10793288E+00  6.19903868E+00
  29   29   29     S    16  --   1.08427021E+02  1.59098790E+01 -7.52910759E-01  6.08188640E+00
  30   30   30     S    16  --   1.50310693E+02  1.61701082E+01 -1.57097872E+00  6.26041803E+00
  31   31   31     S    16  --   1.37587263E+02  1.61019269E+01 -1.32305577E+00  6.22705270E+00
  32   32   32     S    16  --   1.14394600E+02  1.61671030E+01 -1.31070237E+00  6.17560682E+00
  33   33   33     S    16  --   1.39190441E+02  1.61936924E+01 -8.73371399E-01  6.21975521E+00
  34   34   34     S    16  --   1.49223759E+02  1.64249324E+01 -1.59829346E+00  6.25674139E+00
  35   35   35     V    23  --   1.12119461E+02  2.32930099E+01  1.34285232E+00  1.28005222E+01
  36   36   36     V    23  --   1.11159781E+02  2.27016894E+01  1.34337226E+00  1.27997925E+01
  37   37   37     V    23  --   1.13262320E+02  2.23491057E+01  1.41142084E+00  1.27758869E+01
  38   38   38     V    23  --   1.12993597E+02  2.24014292E+01  1.38764012E+00  1.27911463E+01
  39   39   39     V    23  --   1.12990267E+02  2.25211963E+01  1.38322004E+00  1.28054138E+01
  40   40   40     V    23  --   1.13602260E+02  2.44916516E+01  1.34015921E+00  1.28150200E+01
  41   41   41     V    23  --   1.11763730E+02  2.22030089E+01  1.37944306E+00  1.28131732E+01
  42   42   42     V    23  --   1.10555053E+02  2.22646437E+01  1.33235754E+00  1.27943939E+01
  43   43   43     Se   34  --   1.69180140E+02  3.44588070E+01 -7.72750100E-01  6.09016212E+00
  44   44   44     Se   34  --   1.77161482E+02  3.42792845E+01 -8.73654270E-01  6.10050473E+00
------------------------------------------------------------------------------------------------
  Sum                            5.72007222E+03  7.55101980E+02 -6.11098505E-10  2.80000000E+02
```

critic2 took 20.6 s, reading the grids included, with 16 threads (AMD EPYC).

| Element | Valence | Mean N | Hirshfeld charge (e) | Bader charge (e) |
| --- | --- | --- | --- | --- |
| Mg | 2 | 1.743 | +0.257 | +1.632 |
| V | 13 | 12.799 | +0.201 | +1.624 |
| Se | 6 | 6.095 | -0.095 | -0.614 |
| S | 6 | 6.166 | -0.166 | -1.170 |

The nominal charges are oxidation states that were assumed with the composition, and not calculated, so they need not be this structure's. Against them the mean Bader charges are Mg +1.63 for +2 (82%), V +1.62 for +4 (41%), Se -0.61 for -2 (31%) and S -1.17 for -2 (59%).

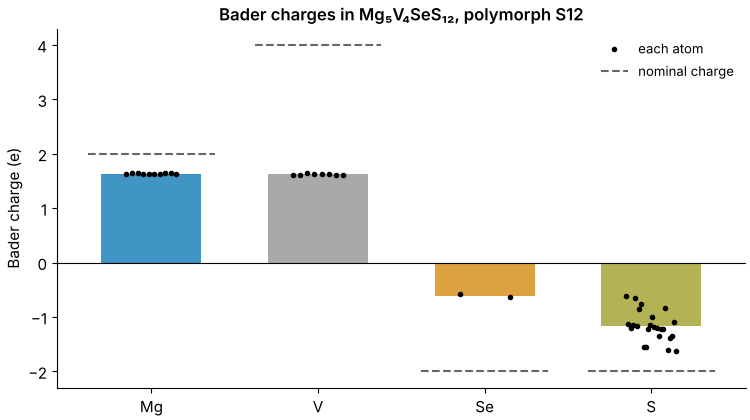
The Bader charge of each atom (dots) and each element's mean (bars), with the assumed nominal charges (dashed).

Neighbours are pairs with no third atom in the sphere that they span, and within 1.2 times either atom's nearest distance, with each distance scaled by the two covalent radii. A contact with under a fifth of the density of the densest one between the same elements is left out, as is one whose line dips twice. Along each pair's straight line the density of all electrons was interpolated, and its least value found. That lies close to the bond critical point of an unbent bond. It is low where closed shells touch, and higher where electrons are shared. Its place divides the distance into two radii.

| Pair | Distance (Å) | In the cell | Least density (e/Å³) | First radius (Å) | Second radius (Å) |
| --- | --- | --- | --- | --- | --- |
| S5–S8 | 2.102 | 1 | 0.929 | 1.07 | 1.03 |
| S1–S7 | 2.104 | 1 | 0.932 | 1.05 | 1.05 |
| Se2–S13 | 2.265 | 1 | 0.721 | 1.11 | 1.16 |
| Se1–S19 | 2.323 | 1 | 0.649 | 1.12 | 1.21 |
| Se1–S21 | 2.616 | 1 | 0.352 | 1.26 | 1.36 |
| V5–S2 | 2.300 | 1 | 0.546 | 1.03 | 1.26 |
| V7–S3 | 2.335 | 1 | 0.497 | 1.05 | 1.28 |
| V2–S12 | 2.340 | 1 | 0.504 | 1.05 | 1.29 |
| V6–S23 | 2.347 | 1 | 0.495 | 1.06 | 1.29 |
| V4–S3 | 2.348 | 1 | 0.462 | 1.06 | 1.29 |
| V2–S6 | 2.351 | 1 | 0.469 | 1.06 | 1.29 |
| V2–S15 | 2.352 | 1 | 0.476 | 1.06 | 1.29 |
| V4–S17 | 2.354 | 1 | 0.479 | 1.06 | 1.29 |
| V8–S4 | 2.358 | 1 | 0.467 | 1.06 | 1.30 |
| V5–S17 | 2.367 | 1 | 0.444 | 1.04 | 1.33 |
| V6–S3 | 2.367 | 1 | 0.464 | 1.07 | 1.30 |
| V8–S15 | 2.368 | 1 | 0.462 | 1.07 | 1.30 |
| V1–S4 | 2.369 | 1 | 0.473 | 1.07 | 1.30 |
| V3–S12 | 2.372 | 1 | 0.461 | 1.04 | 1.33 |
| V1–S15 | 2.377 | 1 | 0.456 | 1.07 | 1.31 |
| V7–S23 | 2.378 | 1 | 0.449 | 1.07 | 1.31 |
| V1–S12 | 2.379 | 1 | 0.441 | 1.07 | 1.31 |
| V5–S23 | 2.381 | 1 | 0.473 | 1.07 | 1.31 |
| V8–S6 | 2.384 | 1 | 0.472 | 1.07 | 1.31 |
| V3–S16 | 2.386 | 1 | 0.422 | 1.07 | 1.31 |
| V7–S17 | 2.387 | 1 | 0.435 | 1.07 | 1.31 |
| V1–S14 | 2.393 | 1 | 0.456 | 1.08 | 1.32 |
| V3–S4 | 2.396 | 1 | 0.449 | 1.08 | 1.32 |
| V3–S14 | 2.403 | 1 | 0.433 | 1.08 | 1.32 |
| V7–S1 | 2.405 | 1 | 0.425 | 1.06 | 1.35 |
| V4–S18 | 2.409 | 1 | 0.433 | 1.06 | 1.35 |
| V6–S18 | 2.414 | 1 | 0.412 | 1.06 | 1.35 |
| V7–S11 | 2.421 | 1 | 0.408 | 1.07 | 1.36 |
| V4–S2 | 2.424 | 1 | 0.433 | 1.09 | 1.33 |
| V8–S14 | 2.428 | 1 | 0.407 | 1.07 | 1.36 |
| V6–S19 | 2.430 | 1 | 0.416 | 1.07 | 1.36 |
| V4–S19 | 2.438 | 1 | 0.402 | 1.07 | 1.37 |
| V6–S2 | 2.446 | 1 | 0.382 | 1.08 | 1.37 |
| V7–S19 | 2.450 | 1 | 0.408 | 1.08 | 1.37 |
| V5–S11 | 2.452 | 1 | 0.408 | 1.08 | 1.37 |
| V2–S16 | 2.454 | 1 | 0.366 | 1.08 | 1.37 |
| V8–S16 | 2.468 | 1 | 0.382 | 1.09 | 1.38 |
| V3–S6 | 2.471 | 1 | 0.384 | 1.09 | 1.38 |
| V6–S11 | 2.472 | 1 | 0.379 | 1.09 | 1.38 |
| V5–S1 | 2.475 | 1 | 0.354 | 1.09 | 1.39 |
| V2–S5 | 2.484 | 1 | 0.376 | 1.09 | 1.39 |
| V1–S22 | 2.487 | 1 | 0.348 | 1.09 | 1.39 |
| V4–S1 | 2.487 | 1 | 0.361 | 1.09 | 1.39 |
| V1–S5 | 2.494 | 1 | 0.357 | 1.10 | 1.40 |
| V8–S5 | 2.502 | 1 | 0.366 | 1.10 | 1.40 |
| V5–S18 | 2.515 | 1 | 0.352 | 1.11 | 1.41 |
| V3–S22 | 2.519 | 1 | 0.311 | 1.11 | 1.41 |
| V2–S22 | 2.546 | 1 | 0.320 | 1.12 | 1.43 |
| Mg4–S10 | 2.394 | 1 | 0.262 | 0.93 | 1.46 |
| Mg2–S10 | 2.405 | 1 | 0.261 | 0.91 | 1.49 |
| Mg5–S9 | 2.406 | 1 | 0.252 | 0.94 | 1.47 |
| Mg8–S21 | 2.407 | 1 | 0.263 | 0.91 | 1.49 |
| Mg4–S11 | 2.409 | 1 | 0.259 | 0.92 | 1.49 |
| Mg9–S21 | 2.409 | 1 | 0.261 | 0.92 | 1.49 |
| Mg7–S21 | 2.435 | 1 | 0.247 | 0.93 | 1.51 |
| Mg7–S20 | 2.443 | 1 | 0.243 | 0.93 | 1.51 |
| Mg7–S24 | 2.446 | 1 | 0.242 | 0.93 | 1.52 |
| Mg6–S20 | 2.452 | 1 | 0.235 | 0.93 | 1.52 |
| Mg2–S9 | 2.456 | 1 | 0.230 | 0.93 | 1.52 |
| Mg1–S9 | 2.458 | 1 | 0.236 | 0.93 | 1.52 |
| Mg4–S7 | 2.463 | 1 | 0.231 | 0.94 | 1.53 |
| Mg5–S8 | 2.467 | 1 | 0.235 | 0.94 | 1.53 |
| Mg9–S22 | 2.470 | 1 | 0.212 | 0.94 | 1.53 |
| Mg3–S10 | 2.472 | 1 | 0.227 | 0.94 | 1.53 |
| Mg6–S17 | 2.474 | 1 | 0.219 | 0.94 | 1.53 |
| Mg10–S18 | 2.490 | 1 | 0.221 | 0.95 | 1.54 |
| Mg8–S22 | 2.497 | 1 | 0.209 | 0.95 | 1.55 |
| Mg10–S24 | 2.498 | 1 | 0.212 | 0.95 | 1.55 |
| Mg1–S8 | 2.499 | 1 | 0.209 | 0.95 | 1.55 |
| Mg6–S24 | 2.505 | 1 | 0.210 | 0.95 | 1.55 |
| Mg5–S6 | 2.512 | 1 | 0.200 | 0.95 | 1.56 |
| Mg8–S20 | 2.513 | 1 | 0.213 | 0.95 | 1.56 |
| Mg10–S20 | 2.524 | 1 | 0.202 | 0.96 | 1.56 |
| Mg3–S13 | 2.532 | 1 | 0.202 | 0.96 | 1.57 |
| Mg9–S16 | 2.533 | 1 | 0.183 | 0.96 | 1.57 |
| Mg2–S13 | 2.537 | 1 | 0.201 | 0.96 | 1.57 |
| Mg9–S24 | 2.540 | 1 | 0.201 | 0.97 | 1.57 |
| Mg3–S9 | 2.546 | 1 | 0.200 | 0.97 | 1.58 |
| Mg1–S10 | 2.556 | 1 | 0.192 | 0.97 | 1.58 |
| Mg8–S16 | 2.563 | 1 | 0.180 | 0.97 | 1.59 |
| Mg2–S7 | 2.569 | 1 | 0.174 | 0.98 | 1.59 |
| Mg3–S7 | 2.573 | 1 | 0.180 | 0.98 | 1.60 |
| Mg3–S3 | 2.606 | 1 | 0.158 | 0.99 | 1.62 |
| Mg4–S13 | 2.607 | 1 | 0.170 | 0.99 | 1.62 |
| Mg1–S12 | 2.620 | 1 | 0.152 | 1.00 | 1.62 |
| Mg7–S15 | 2.636 | 1 | 0.145 | 1.00 | 1.63 |
| Mg9–S14 | 2.685 | 1 | 0.134 | 1.02 | 1.66 |
| Mg5–S4 | 2.693 | 1 | 0.134 | 1.02 | 1.67 |
| Mg6–Se1 | 2.604 | 1 | 0.211 | 0.96 | 1.64 |
| Mg1–Se2 | 2.636 | 1 | 0.197 | 0.98 | 1.66 |
| Mg10–Se1 | 2.637 | 1 | 0.200 | 0.98 | 1.66 |
| Mg5–Se2 | 2.721 | 1 | 0.165 | 1.01 | 1.71 |
| V4–V7 | 2.899 | 1 | 0.181 | 1.59 | 1.30 |
| V1–V2 | 2.924 | 1 | 0.181 | 1.58 | 1.35 |
| V1–V8 | 2.958 | 1 | 0.177 | 1.36 | 1.60 |
| V6–V7 | 2.997 | 1 | 0.176 | 1.35 | 1.65 |
| V2–V8 | 3.044 | 1 | 0.170 | 1.67 | 1.37 |
| V4–V5 | 3.053 | 1 | 0.172 | 1.40 | 1.65 |
| V5–V6 | 3.089 | 1 | 0.169 | 1.39 | 1.70 |
| V4–V6 | 3.119 | 1 | 0.158 | 1.56 | 1.56 |
| V2–V3 | 3.134 | 1 | 0.157 | 1.60 | 1.54 |
| V3–V8 | 3.142 | 1 | 0.155 | 1.41 | 1.73 |
| Mg8–V3 | 3.223 | 1 | 0.096 | 1.19 | 2.03 |
| Mg5–V8 | 3.370 | 1 | 0.094 | 1.18 | 2.19 |

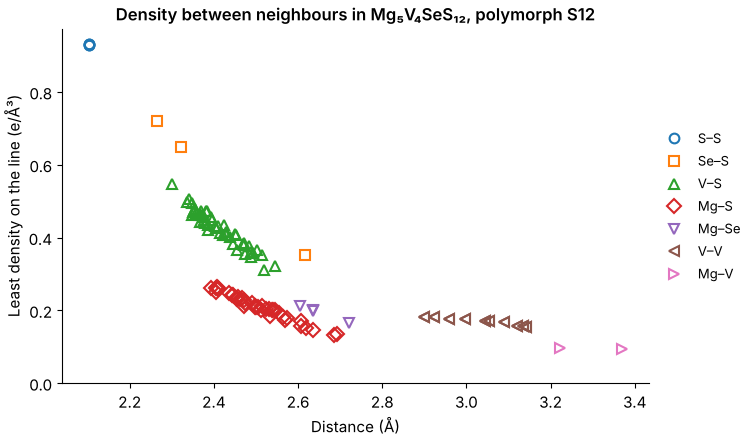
The least electron density on the straight line between each pair of neighbours, against their distance.

This is the density in e/Å³ along the densest contact of each pair of elements, against the share of the way from the first atom to the second.

| Share | S–S, 2.10 Å | Se–S, 2.26 Å | V–S, 2.30 Å | Mg–S, 2.41 Å | Mg–Se, 2.60 Å | V–V, 2.92 Å | Mg–V, 3.22 Å |
| --- | --- | --- | --- | --- | --- | --- | --- |
| 0.15 | 13.6 | 32.9 | 12.2 | 10.7 | 8.21 | 9.57 | 3.52 |
| 0.20 | 3.44 | 9.12 | 7.77 | 3.59 | 2.5 | 4.18 | 0.822 |
| 0.25 | 1.59 | 2.94 | 3.97 | 1.22 | 0.802 | 1.63 | 0.238 |
| 0.30 | 1.26 | 1.42 | 1.9 | 0.488 | 0.327 | 0.681 | 0.117 |
| 0.35 | 1.13 | 0.981 | 0.984 | 0.287 | 0.217 | 0.353 | 0.097 |
| 0.40 | 1.02 | 0.813 | 0.632 | 0.267 | 0.222 | 0.242 | 0.0972 |
| 0.45 | 0.957 | 0.737 | 0.546 | 0.317 | 0.272 | 0.201 | 0.102 |
| 0.50 | 0.932 | 0.723 | 0.585 | 0.408 | 0.351 | 0.185 | 0.109 |
| 0.55 | 0.954 | 0.764 | 0.696 | 0.54 | 0.464 | 0.181 | 0.122 |
| 0.60 | 1.02 | 0.851 | 0.856 | 0.719 | 0.624 | 0.194 | 0.149 |
| 0.65 | 1.12 | 0.974 | 1.05 | 0.941 | 0.845 | 0.256 | 0.217 |
| 0.70 | 1.25 | 1.12 | 1.26 | 1.19 | 1.17 | 0.495 | 0.416 |
| 0.75 | 1.58 | 1.35 | 1.49 | 1.43 | 1.85 | 1.29 | 1.05 |
| 0.80 | 3.44 | 2.47 | 2.44 | 2.11 | 4.59 | 3.55 | 2.96 |
| 0.85 | 13.6 | 9.66 | 8.98 | 7.19 | 18.5 | 8.42 | 7.93 |

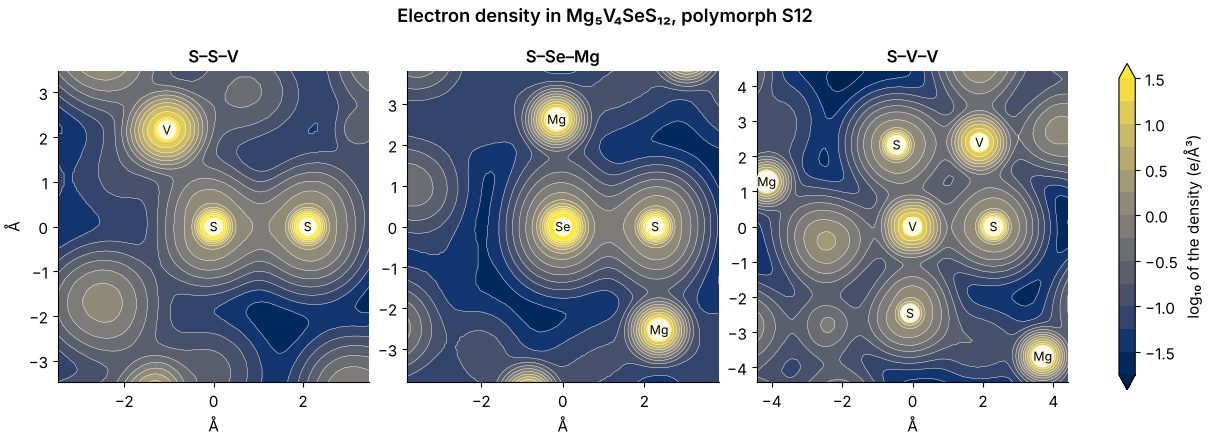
The density of all electrons in planes through S–S–V, S–Se–Mg and S–V–V, with contours a quarter of a decade apart. Atoms within 0.35 Å of a plane are labelled.

The electron localisation function, ELF, is near 1 where electrons pair, 0.5 in a uniform gas, and near 0 between closed shells. It was found from the smooth valence orbitals, as the mean of the two spins', on a grid of 42×42×128 points, so it is only qualitative near a nucleus, and means nothing inside the cores. These are its values along the same lines.

| Share | S–S | Se–S | V–S | Mg–S | Mg–Se | V–V | Mg–V |
| --- | --- | --- | --- | --- | --- | --- | --- |
| 0.25 | 0.59 | 0.56 | 0.71 | 0.37 | 0.51 | 0.57 | 0.04 |
| 0.30 | 0.73 | 0.63 | 0.52 | 0.61 | 0.73 | 0.28 | 0.08 |
| 0.35 | 0.80 | 0.69 | 0.27 | 0.76 | 0.83 | 0.15 | 0.10 |
| 0.40 | 0.82 | 0.73 | 0.17 | 0.84 | 0.89 | 0.15 | 0.11 |
| 0.45 | 0.82 | 0.75 | 0.28 | 0.88 | 0.91 | 0.19 | 0.11 |
| 0.50 | 0.82 | 0.77 | 0.53 | 0.90 | 0.92 | 0.20 | 0.10 |
| 0.55 | 0.82 | 0.79 | 0.74 | 0.91 | 0.93 | 0.14 | 0.10 |
| 0.60 | 0.81 | 0.80 | 0.83 | 0.91 | 0.93 | 0.07 | 0.09 |
| 0.65 | 0.78 | 0.79 | 0.85 | 0.91 | 0.93 | 0.05 | 0.12 |
| 0.70 | 0.71 | 0.73 | 0.82 | 0.89 | 0.92 | 0.12 | 0.22 |
| 0.75 | 0.57 | 0.61 | 0.74 | 0.84 | 0.90 | 0.43 | 0.48 |

| Pair | Mean ELF where the density is least |
| --- | --- |
| S–S | 0.81 |
| Se–S | 0.62 |
| V–S | 0.23 |
| Mg–S | 0.74 |
| Mg–Se | 0.83 |
| V–V | 0.15 |
| Mg–V | 0.12 |

Only the outer shell of Mg counts in this ELF, which raises it beside that element even where a bond is ionic. A high value there doesn't show covalent bonding.

Its maxima above 0.6 that lie over 0.45 Å from every nucleus mark bonding pairs, lone pairs, or the closed outer shell of an anion or a cation. One this close to a heavy atom can lie inside its core. In a void with almost no density the function is unreliable. Those over 0.5 Å beyond the nearest atom's covalent radius aren't listed. This is the highest beside each site.

| Nearest site | ELF | Fractional position | Distance (Å) | Next nearest | Its distance (Å) |
| --- | --- | --- | --- | --- | --- |
| Se1 | 0.95 | 0.405 0.429 0.672 | 0.87 | S19 | 2.53 |
| Se2 | 0.94 | 0.548 0.857 0.211 | 0.88 | S13 | 2.52 |
| S8 | 0.94 | 0.690 0.476 0.156 | 0.83 | S5 | 2.47 |
| S7 | 0.94 | 0.429 0.595 0.336 | 0.89 | Mg2 | 1.74 |
| S13 | 0.94 | 0.476 0.071 0.320 | 0.85 | Mg4 | 1.77 |
| S1 | 0.94 | 0.500 0.595 0.461 | 0.80 | V4 | 1.75 |
| S5 | 0.94 | 0.643 0.452 0.031 | 0.81 | V1 | 1.70 |
| S19 | 0.93 | 0.595 0.167 0.547 | 0.88 | V6 | 1.58 |
| S17 | 0.92 | 0.000 0.310 0.625 | 0.86 | Mg6 | 1.62 |
| S12 | 0.92 | 0.214 0.405 0.102 | 0.86 | Mg1 | 1.77 |
| S23 | 0.92 | 0.024 0.786 0.625 | 0.90 | V7 | 2.99 |
| S15 | 0.92 | 0.119 0.714 0.867 | 0.96 | Mg7 | 1.68 |
| S6 | 0.92 | 0.619 0.952 0.039 | 0.86 | V3 | 1.63 |
| S18 | 0.92 | 0.548 0.810 0.617 | 0.94 | Mg10 | 1.58 |
| S11 | 0.92 | 0.333 0.143 0.414 | 0.87 | Mg4 | 1.58 |
| S4 | 0.92 | 0.167 0.905 0.094 | 0.86 | Mg5 | 1.85 |
| S3 | 0.92 | 0.905 0.643 0.391 | 0.96 | Mg3 | 1.68 |
| S2 | 0.92 | 0.905 0.143 0.406 | 0.81 | Mg4 | 2.30 |
| S21 | 0.91 | 0.500 0.190 0.812 | 0.93 | Mg8 | 1.49 |
| S24 | 0.91 | 0.976 0.619 0.766 | 0.94 | Mg7 | 1.52 |
| S20 | 0.91 | 0.214 0.833 0.766 | 0.99 | Mg7 | 1.46 |
| S10 | 0.91 | 0.810 0.381 0.281 | 0.89 | Mg2 | 1.53 |
| S16 | 0.91 | 0.190 0.190 0.891 | 0.88 | Mg8 | 1.70 |
| S22 | 0.91 | 0.714 0.690 0.945 | 0.81 | V2 | 1.74 |
| S9 | 0.90 | 0.119 0.810 0.195 | 0.90 | Mg5 | 1.59 |
| S14 | 0.90 | 0.738 0.143 0.945 | 0.86 | V8 | 1.61 |
| V3 | 0.83 | 0.429 0.071 0.016 | 0.49 | S6 | 2.09 |
| V5 | 0.82 | 0.167 0.071 0.516 | 0.51 | S17 | 2.07 |
| V7 | 0.82 | 0.167 0.571 0.508 | 0.55 | S1 | 1.99 |
| V1 | 0.82 | 0.310 0.619 0.000 | 0.52 | S4 | 2.13 |
| V6 | 0.82 | 0.810 0.905 0.500 | 0.49 | S3 | 2.11 |
| V4 | 0.82 | 0.714 0.571 0.508 | 0.55 | S18 | 2.04 |
| V2 | 0.82 | 0.000 0.619 0.992 | 0.52 | S15 | 2.09 |
| V8 | 0.82 | 0.976 0.048 0.008 | 0.51 | S4 | 2.04 |

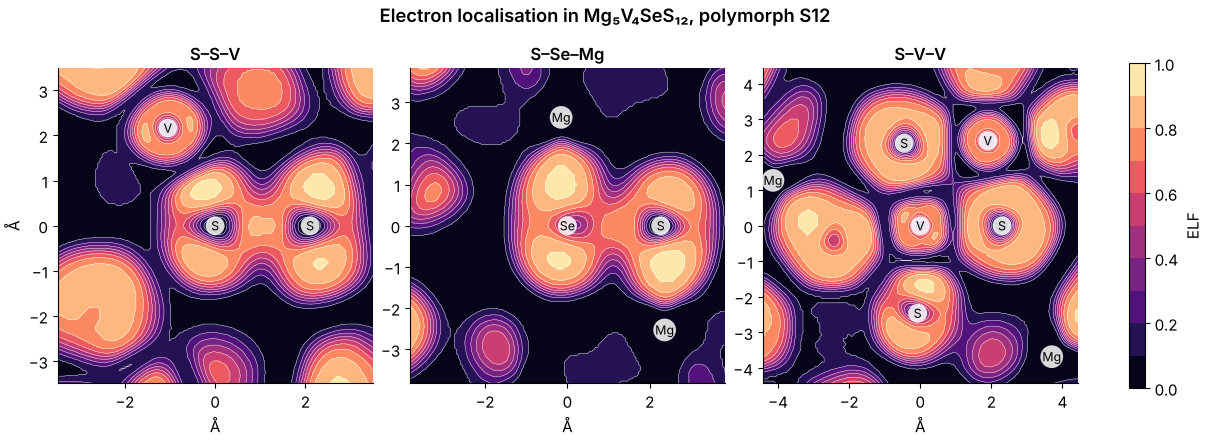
The electron localisation function of the valence electrons in planes through S–S–V, S–Se–Mg and S–V–V. Atoms within 0.35 Å of a plane are labelled, and values inside their cores mean nothing. Any specks or ragged edges where the density is low are numerical noise.

VASP averages an electron's electrostatic energy in the smooth density over a small sphere round each nucleus. Between atoms of one element, a lower energy tends to bind the core electrons more tightly. It isn't a core level, which also feels exchange and correlation, and the true shape of the atom's own shells inside its sphere. So calculated core levels can split by more or less. These are VASP's values in eV, with the atoms in order of atomic number.

```
 average (electrostatic) potential at core
       1 -39.4774       2 -39.8507       3 -39.5875       4 -39.3079       5 -39.7063
       6 -39.7749       7 -40.0190       8 -40.1503       9 -40.1642      10 -39.7878
      11-139.9489      12-138.4453      13-138.7984      14-139.3477      15-140.6249
      16-139.3133      17-139.8595      18-139.9702      19-138.4658      20-138.5096
      21-138.2298      22-139.2847      23-139.7335      24-139.1568      25-139.8992
      26-139.7815      27-138.8744      28-138.4316      29-139.1092      30-138.9379
      31-138.9132      32-139.4895      33-138.2554      34-139.0105      35-102.2992
      36-102.2549      37-102.2489      38-101.6438      39-101.2600      40-101.1196
      41-101.3375      42-102.4263      43 -57.2037      44 -57.3043
```

| Site | Energy at the core (eV) | Below the element's mean (eV) | Madelung potential of the Bader charges (V) | Of the nominal charges (V) |
| --- | --- | --- | --- | --- |
| Mg1 | -39.477 | -0.31 | -14.88 | -37.33 |
| Mg2 | -39.851 | +0.07 | -16.09 | -43.27 |
| Mg3 | -39.587 | -0.20 | -15.99 | -40.36 |
| Mg4 | -39.308 | -0.47 | -16.01 | -37.06 |
| Mg5 | -39.706 | -0.08 | -14.44 | -32.10 |
| Mg6 | -39.775 | -0.01 | -14.76 | -15.75 |
| Mg7 | -40.019 | +0.24 | -14.79 | -11.41 |
| Mg8 | -40.150 | +0.37 | -13.73 | -5.70 |
| Mg9 | -40.164 | +0.38 | -13.89 | -5.82 |
| Mg10 | -39.788 | +0.01 | -14.73 | -15.75 |
| V1 | -102.299 | +0.48 | -12.87 | -15.25 |
| V2 | -102.255 | +0.43 | -12.88 | -14.82 |
| V3 | -102.249 | +0.43 | -13.70 | -15.98 |
| V4 | -101.644 | -0.18 | -14.87 | -27.59 |
| V5 | -101.260 | -0.56 | -14.97 | -27.21 |
| V6 | -101.120 | -0.70 | -15.24 | -27.68 |
| V7 | -101.338 | -0.49 | -14.97 | -28.04 |
| V8 | -102.426 | +0.60 | -12.37 | -14.42 |
| Se1 | -57.204 | -0.05 | +3.04 | +13.25 |
| Se2 | -57.304 | +0.05 | +3.73 | -8.22 |
| S1 | -139.949 | +0.77 | +4.67 | +15.13 |
| S2 | -138.445 | -0.74 | +10.60 | +19.78 |
| S3 | -138.798 | -0.38 | +12.16 | +21.10 |
| S4 | -139.348 | +0.16 | +12.70 | +28.84 |
| S5 | -140.625 | +1.44 | +6.41 | +24.42 |
| S6 | -139.313 | +0.13 | +12.76 | +29.82 |
| S7 | -139.859 | +0.68 | +6.15 | -3.81 |
| S8 | -139.970 | +0.79 | +5.79 | -0.18 |
| S9 | -138.466 | -0.72 | +14.10 | -2.33 |
| S10 | -138.510 | -0.67 | +14.04 | -3.20 |
| S11 | -138.230 | -0.95 | +11.29 | +20.36 |
| S12 | -139.285 | +0.10 | +13.20 | +29.37 |
| S13 | -139.733 | +0.55 | +7.64 | -8.06 |
| S14 | -139.157 | -0.03 | +13.69 | +41.67 |
| S15 | -139.899 | +0.72 | +14.60 | +44.15 |
| S16 | -139.781 | +0.60 | +16.40 | +43.95 |
| S17 | -138.874 | -0.31 | +12.83 | +31.36 |
| S18 | -138.432 | -0.75 | +11.87 | +28.70 |
| S19 | -139.109 | -0.07 | +6.71 | +22.97 |
| S20 | -138.938 | -0.25 | +15.71 | +24.98 |
| S21 | -138.913 | -0.27 | +13.34 | +24.04 |
| S22 | -139.489 | +0.31 | +15.78 | +42.21 |
| S23 | -138.255 | -0.93 | +10.55 | +29.15 |
| S24 | -139.011 | -0.17 | +15.89 | +25.31 |

The Madelung potentials are Ewald sums over point charges at the other nuclei. A higher one binds electrons more tightly, but it leaves out the atom's own charge and the shapes of its neighbours, so it need not follow small shifts. Their energy, E = ½ Σ qV, is -8.83 eV per atom with the Bader charges and -25.48 with the nominal ones.

## Thermal expansion and heat capacity of polymorph S12

The phonons here are calculated in the learned interatomic potential that was used for the structure search.

A harmonic crystal doesn't expand. A real one does because its frequencies change with strain, so that straining it can lower the phonons' free energy at the cost of some elastic energy. Two routes are taken. The first expands to first order about the static structure, which gives every direction. The second finds the least of the free energy over several volumes, which also gives the bulk modulus against temperature, but it keeps the static shape of the cell at each volume. Neither includes the change of frequency that the phonons' own amplitudes bring.

### Polymorph S12

The structure (P1, 44 atoms) was taken from DFT and relaxed again in the learned potential, since phonons need a structure at rest in the forces that are used. Its volume went from 19.264 to 18.713 Å³ per atom, a change of −2.9%, and the furthest that an atom moved within the cell was 0.230 Å. The conventional cell is then a = 6.658, b = 6.670 and c = 21.353 Å, with α = 88.8°, β = 88.7° and γ = 60.3°.

The force constants come from moving each of the 44 atoms of the primitive cell by ±0.02 Å along three axes, in a supercell of 2332 atoms whose shortest repeat is 36.4 Å. On a mesh of 12×12×4 wave vectors, which avoids Γ, the frequencies reach 14.79 THz and average 7.47 THz. The lowest is 0.27 THz, so none is imaginary.

The mesh's modes are spread as follows, per atom of the crystal. Each mode is divided among the elements by their shares of its kinetic energy.

| Frequency (THz) | All | Mg | S | V | Se |
| --- | --- | --- | --- | --- | --- |
| 0.00 to 0.49 | 0.0011 | 0.0002 | 0.0005 | 0.0003 | 0.0001 |
| 0.49 to 0.99 | 0.0069 | 0.0011 | 0.0033 | 0.0018 | 0.0007 |
| 0.99 to 1.48 | 0.0208 | 0.0046 | 0.0089 | 0.0040 | 0.0032 |
| 1.48 to 1.97 | 0.0638 | 0.0176 | 0.0230 | 0.0089 | 0.0143 |
| 1.97 to 2.47 | 0.1054 | 0.0272 | 0.0339 | 0.0146 | 0.0297 |
| 2.47 to 2.96 | 0.1068 | 0.0286 | 0.0386 | 0.0190 | 0.0206 |
| 2.96 to 3.45 | 0.1264 | 0.0382 | 0.0495 | 0.0256 | 0.0131 |
| 3.45 to 3.94 | 0.1383 | 0.0420 | 0.0553 | 0.0324 | 0.0086 |
| 3.94 to 4.44 | 0.1326 | 0.0348 | 0.0558 | 0.0366 | 0.0053 |
| 4.44 to 4.93 | 0.1227 | 0.0303 | 0.0535 | 0.0354 | 0.0035 |
| 4.93 to 5.42 | 0.1351 | 0.0341 | 0.0580 | 0.0382 | 0.0048 |
| 5.42 to 5.92 | 0.1159 | 0.0260 | 0.0541 | 0.0315 | 0.0043 |
| 5.92 to 6.41 | 0.1117 | 0.0289 | 0.0594 | 0.0182 | 0.0053 |
| 6.41 to 6.90 | 0.0793 | 0.0216 | 0.0429 | 0.0104 | 0.0044 |
| 6.90 to 7.40 | 0.1215 | 0.0351 | 0.0715 | 0.0117 | 0.0033 |
| 7.40 to 7.89 | 0.1480 | 0.0301 | 0.1026 | 0.0129 | 0.0024 |
| 7.89 to 8.38 | 0.1352 | 0.0259 | 0.0953 | 0.0128 | 0.0012 |
| 8.38 to 8.88 | 0.1772 | 0.0311 | 0.1267 | 0.0181 | 0.0013 |
| 8.88 to 9.37 | 0.1629 | 0.0276 | 0.1127 | 0.0216 | 0.0011 |
| 9.37 to 9.86 | 0.1631 | 0.0283 | 0.1028 | 0.0315 | 0.0006 |
| 9.86 to 10.35 | 0.1514 | 0.0334 | 0.0858 | 0.0317 | 0.0004 |
| 10.35 to 10.85 | 0.1807 | 0.0445 | 0.1000 | 0.0356 | 0.0007 |
| 10.85 to 11.34 | 0.1297 | 0.0305 | 0.0728 | 0.0254 | 0.0010 |
| 11.34 to 11.83 | 0.1369 | 0.0268 | 0.0793 | 0.0252 | 0.0055 |
| 11.83 to 12.33 | 0.0518 | 0.0132 | 0.0286 | 0.0097 | 0.0003 |
| 12.33 to 12.82 | 0.0624 | 0.0083 | 0.0399 | 0.0136 | 0.0006 |
| 12.82 to 13.31 | 0.0216 | 0.0111 | 0.0099 | 0.0005 | 0.0000 |
| 13.31 to 13.81 | 0.0215 | 0.0002 | 0.0129 | 0.0083 | 0.0000 |
| 13.81 to 14.30 | 0.0235 | 0.0003 | 0.0140 | 0.0093 | 0.0000 |
| 14.30 to 14.79 | 0.0459 | 0.0003 | 0.0449 | 0.0008 | 0.0000 |

#### Heat capacity and entropy

With x = hν/kT, a mode adds k·x²eˣ/(eˣ − 1)² to the heat capacity, k[x/(eˣ − 1) − ln(1 − e⁻ˣ)] to the entropy, and hν/2 + kT ln(1 − e⁻ˣ) to the free energy. These are averaged over the mesh, and given per atom. The mean square frequency is 66.70 THz², which corresponds to a Debye temperature of (h/k)·√(5⟨ν²⟩/3) = 506 K.

| T (K) | Free energy (meV) | Energy (meV) | Entropy (k) | Cv (k) | Cv (J/(g K)) |
| --- | --- | --- | --- | --- | --- |
| 0 | 46.37 | 46.37 | 0.0000 | 0.0000 | 0.0000 |
| 30 | 46.33 | 46.49 | 0.0640 | 0.1728 | 0.0401 |
| 40 | 46.24 | 46.70 | 0.1328 | 0.3151 | 0.0731 |
| 50 | 46.09 | 47.04 | 0.2198 | 0.4721 | 0.1095 |
| 75 | 45.34 | 48.50 | 0.4894 | 0.8881 | 0.2059 |
| 100 | 43.96 | 50.85 | 0.8005 | 1.2864 | 0.2983 |
| 125 | 41.88 | 54.00 | 1.1252 | 1.6250 | 0.3767 |
| 150 | 39.11 | 57.81 | 1.4463 | 1.8944 | 0.4392 |
| 200 | 31.56 | 66.83 | 2.0464 | 2.2637 | 0.5248 |
| 250 | 21.58 | 77.10 | 2.5774 | 2.4853 | 0.5762 |
| 300 | 9.44 | 88.13 | 3.0437 | 2.6238 | 0.6083 |
| 350 | −4.57 | 99.64 | 3.4555 | 2.7146 | 0.6294 |
| 400 | −20.27 | 111.48 | 3.8222 | 2.7768 | 0.6438 |
| 450 | −37.46 | 123.55 | 4.1520 | 2.8210 | 0.6540 |
| 500 | −56.00 | 135.78 | 4.4510 | 2.8534 | 0.6615 |
| 600 | −96.68 | 160.57 | 4.9754 | 2.8968 | 0.6716 |
| 700 | −141.54 | 185.65 | 5.4241 | 2.9235 | 0.6778 |
| 800 | −190.00 | 210.93 | 5.8157 | 2.9411 | 0.6819 |
| 900 | −241.64 | 236.33 | 6.1629 | 2.9533 | 0.6847 |
| 1000 | −296.11 | 261.82 | 6.4745 | 2.9621 | 0.6867 |

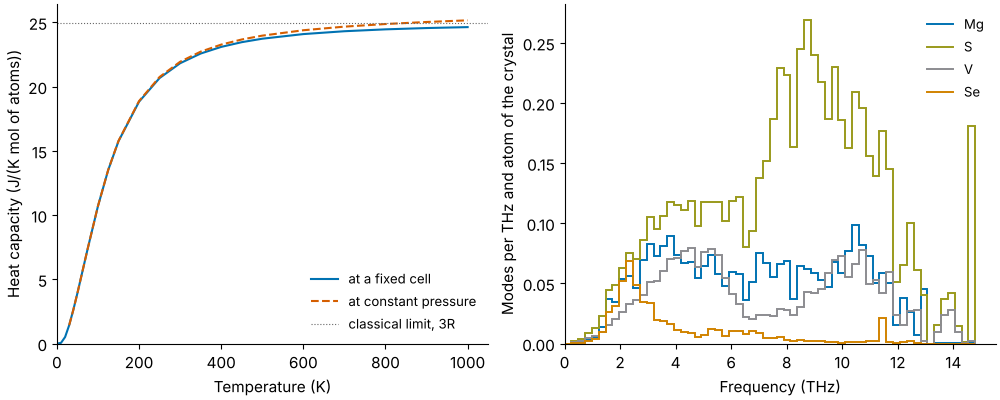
The lattice's heat capacity in S12 (left), and the density of the phonons from which it comes, divided among the elements by their shares of each mode's kinetic energy (right).

#### Stiffness

The cell was strained by ±0.6% in each of the six Voigt directions, with shears as engineering strains, and its atoms were relaxed each time. x, y and z are the Cartesian axes in which the conventional cell's unit vectors are a = (1.000, 0.000, −0.002), b = (0.496, 0.868, −0.004), c = (0.024, 0.015, 1.000). Stresses are in GPa, and positive in tension.

| Strain | xx | yy | zz | yz | xz | xy | Energy (meV/atom) | Largest shift (Å) |
| --- | --- | --- | --- | --- | --- | --- | --- | --- |
| +xx | 0.709 | 0.139 | 0.215 | −0.067 | 0.040 | 0.009 | 0.252 | 0.027 |
| −xx | −0.731 | −0.139 | −0.218 | 0.069 | −0.042 | −0.007 | 0.258 | 0.027 |
| +yy | 0.142 | 0.551 | 0.181 | −0.070 | 0.053 | −0.012 | 0.196 | 0.037 |
| −yy | −0.136 | −0.554 | −0.183 | 0.071 | −0.059 | 0.012 | 0.196 | 0.039 |
| +zz | 0.210 | 0.178 | 0.753 | −0.016 | 0.061 | −0.011 | 0.268 | 0.028 |
| −zz | −0.224 | −0.186 | −0.773 | 0.013 | −0.067 | 0.014 | 0.272 | 0.033 |
| +yz | −0.068 | −0.071 | −0.012 | 0.078 | 0.018 | 0.013 | 0.030 | 0.035 |
| −yz | 0.068 | 0.073 | 0.017 | −0.073 | −0.021 | −0.013 | 0.028 | 0.037 |
| +xz | 0.040 | 0.058 | 0.065 | 0.021 | 0.052 | −0.028 | 0.021 | 0.042 |
| −xz | −0.040 | −0.055 | −0.063 | −0.018 | −0.055 | 0.027 | 0.022 | 0.040 |
| +xy | 0.007 | −0.013 | −0.011 | 0.013 | −0.028 | 0.254 | 0.092 | 0.017 |
| −xy | −0.010 | 0.011 | 0.013 | −0.014 | 0.027 | −0.253 | 0.091 | 0.018 |

Each column of the stiffness is the difference between two such stresses over 0.012. So C₁₁ = (0.709 − (−0.731))/0.012 = 120.0 GPa. Making the matrix symmetric and giving it the relaxed structure's symmetry changes no entry by more than 0.1 GPa.

| C (GPa) | xx | yy | zz | yz | xz | xy |
| --- | --- | --- | --- | --- | --- | --- |
| xx | 120.0 | 23.2 | 36.1 | −11.3 | 6.8 | 1.4 |
| yy | 23.2 | 92.1 | 30.3 | −11.9 | 9.3 | −2.0 |
| zz | 36.1 | 30.3 | 127.2 | −2.4 | 10.7 | −2.0 |
| yz | −11.3 | −11.9 | −2.4 | 12.5 | 3.3 | 2.2 |
| xz | 6.8 | 9.3 | 10.7 | 3.3 | 8.9 | −4.6 |
| xy | 1.4 | −2.0 | −2.0 | 2.2 | −4.6 | 42.3 |

Its least eigenvalue is 3.4 GPa, so it resists every strain. Its inverse is the compliance S, and one over the sum of S's upper left nine entries is the static bulk modulus under even pressure, 30.7 GPa.

#### Grüneisen parameters

The force constants were calculated again in each of the twelve strained cells. A mode with eigenvector e and angular frequency ω then has γᵢ = −⟨e|∂D/∂εᵢ|e⟩/(2ω²) = −∂ln ω/∂εᵢ, where D is the dynamical matrix, and its volume parameter is the mean of γ along x, y and z. The optical modes at Γ are these. Modes within 0.005 THz share their mean. No separate long-range electric term is added to the phonons, so the splitting of longitudinal from transverse optical modes is missing at Γ and rough near it.

| Mode | THz | Mostly | γ xx | γ yy | γ zz | γ volume |
| --- | --- | --- | --- | --- | --- | --- |
| 4 | 0.71 | S 50% | 1.87 | −2.35 | −3.09 | −1.19 |
| 5 | 0.80 | S 50% | −0.59 | −0.25 | −3.43 | −1.42 |
| 6 | 1.31 | S 49% | 0.89 | −0.04 | −2.54 | −0.56 |
| 7 | 1.37 | S 45% | 0.73 | −0.10 | −1.31 | −0.23 |
| 8 | 1.70 | S 41% | 0.42 | −0.45 | −1.62 | −0.55 |
| 9 | 1.77 | S 38% | 1.76 | 0.02 | 0.39 | 0.72 |
| 10 | 1.95 | Mg 33% | 2.30 | −2.23 | −3.85 | −1.26 |
| 11 | 2.23 | V 39% | −1.94 | 0.56 | 0.58 | −0.27 |
| 12 | 2.40 | S 35% | 0.20 | 0.36 | 0.86 | 0.47 |
| 13 | 2.59 | Se 40% | −0.71 | 0.29 | 1.36 | 0.31 |
| 14 | 2.85 | Se 39% | 1.06 | 0.38 | 0.24 | 0.56 |
| 15 | 2.97 | Mg 42% | −0.99 | −0.13 | 0.88 | −0.08 |
| 16 | 3.08 | Mg 39% | −0.25 | 0.14 | −0.07 | −0.06 |
| 17 | 3.17 | Mg 39% | −0.17 | −0.85 | 0.32 | −0.23 |
| 18 | 3.37 | Mg 53% | 0.53 | −0.04 | 0.40 | 0.30 |
| 19 | 3.48 | Mg 34% | 0.53 | 1.03 | 0.23 | 0.60 |
| 20 | 3.69 | Mg 38% | 0.56 | 0.53 | 0.05 | 0.38 |
| 21 | 3.70 | Mg 45% | 0.44 | 0.54 | 0.60 | 0.53 |
| 22 | 3.76 | Mg 50% | 0.06 | 0.65 | 0.34 | 0.35 |
| 23 | 3.77 | Mg 48% | 0.02 | −0.99 | 0.69 | −0.09 |
| 24 | 3.84 | S 41% | 0.40 | 1.07 | 1.21 | 0.89 |
| 25 | 4.00 | S 38% | 0.40 | 0.23 | 1.28 | 0.64 |
| 26 | 4.08 | S 47% | −0.01 | −0.90 | −0.02 | −0.31 |
| 27 | 4.24 | V 44% | 0.59 | −0.15 | 1.20 | 0.55 |
| 28 | 4.29 | S 45% | −0.53 | −0.81 | 0.01 | −0.44 |
| 29 | 4.37 | S 41% | 1.04 | 0.71 | 0.51 | 0.76 |
| 30 | 4.50 | S 43% | 0.30 | −0.45 | 0.62 | 0.16 |
| 31 | 4.52 | S 46% | 0.43 | 0.23 | −0.09 | 0.19 |
| 32 | 4.61 | S 43% | 0.74 | 1.39 | 0.15 | 0.76 |
| 33 | 4.67 | S 42% | 0.60 | 0.77 | −0.03 | 0.45 |
| 34 | 4.80 | S 44% | 0.61 | 0.37 | 0.80 | 0.59 |
| 35 | 4.91 | S 45% | 0.49 | 0.23 | 0.46 | 0.39 |
| 36 | 5.03 | S 44% | 0.55 | 0.41 | 0.66 | 0.54 |
| 37 | 5.10 | S 49% | 0.94 | 0.69 | 0.76 | 0.80 |
| 38 | 5.16 | V 43% | 0.66 | 0.92 | 0.87 | 0.82 |
| 39 | 5.24 | Mg 40% | 1.45 | 0.46 | 2.07 | 1.32 |
| 40 | 5.28 | S 35% | 1.16 | 0.02 | 0.85 | 0.68 |
| 41 | 5.30 | S 46% | 1.09 | 0.37 | 1.10 | 0.86 |
| 42 | 5.45 | S 44% | 1.04 | 1.39 | 0.39 | 0.94 |
| 43 | 5.59 | S 52% | 1.12 | 0.34 | 0.43 | 0.63 |
| 44 | 5.63 | S 45% | 1.29 | 0.79 | 1.36 | 1.15 |
| 45 | 5.69 | S 49% | 0.74 | 0.46 | 0.41 | 0.54 |
| 46 | 5.78 | S 52% | 1.38 | 1.16 | 0.66 | 1.07 |
| 47 | 5.94 | S 52% | 1.04 | 1.05 | 0.99 | 1.03 |
| 48 | 5.97 | S 43% | 0.96 | 0.40 | 1.19 | 0.85 |
| 49 | 6.12 | S 59% | 1.22 | 0.90 | 1.04 | 1.05 |
| 50 | 6.18 | S 54% | 0.95 | 0.69 | 1.20 | 0.95 |
| 51 | 6.24 | S 68% | 0.96 | 0.83 | 0.94 | 0.91 |
| 52 | 6.37 | S 62% | 1.08 | 0.73 | 0.87 | 0.89 |
| 53 | 6.63 | S 41% | 0.95 | 0.30 | 0.94 | 0.73 |
| 54 | 6.71 | S 48% | 0.20 | −0.67 | 1.69 | 0.41 |
| 55 | 6.89 | S 47% | 1.51 | 1.15 | 1.36 | 1.34 |
| 56 | 6.97 | S 50% | 1.30 | 0.71 | 1.47 | 1.16 |
| 57 | 7.12 | S 60% | 0.97 | 0.82 | 1.33 | 1.04 |
| 58 | 7.19 | S 71% | 1.12 | 0.72 | 0.81 | 0.88 |
| 59 | 7.27 | S 65% | 1.04 | 0.67 | 1.24 | 0.98 |
| 60 | 7.35 | S 58% | 0.69 | −0.22 | 1.12 | 0.53 |
| 61 | 7.40 | S 67% | 1.03 | 0.33 | 1.02 | 0.79 |
| 62 | 7.47 | S 72% | 1.40 | 0.57 | 0.82 | 0.93 |
| 63 | 7.52 | S 77% | 0.65 | 0.40 | 0.76 | 0.61 |
| 64 | 7.61 | S 66% | 0.94 | 0.56 | 1.17 | 0.89 |
| 65 | 7.63 | S 60% | 1.13 | 0.99 | 1.13 | 1.09 |
| 66 | 7.74 | S 75% | 1.01 | 1.11 | 1.30 | 1.14 |
| 67 | 7.76 | S 71% | 1.15 | 0.80 | 1.07 | 1.01 |
| 68 | 7.83 | S 63% | 0.84 | 0.44 | 0.71 | 0.66 |
| 69 | 7.94 | S 69% | 1.15 | 0.87 | 1.44 | 1.15 |
| 70 | 8.00 | S 69% | 1.24 | 0.82 | 1.14 | 1.07 |
| 71 | 8.02 | S 66% | 0.98 | 0.61 | 1.19 | 0.93 |
| 72 | 8.09 | S 74% | 1.11 | 0.61 | 1.27 | 1.00 |
| 73 | 8.15 | S 56% | 0.83 | 0.75 | 1.85 | 1.15 |
| 74 | 8.26 | S 58% | 1.06 | 0.59 | 1.25 | 0.97 |
| 75 | 8.39 | S 70% | 1.04 | 0.87 | 0.94 | 0.95 |
| 76 | 8.46 | S 66% | 1.35 | 0.94 | 0.77 | 1.02 |
| 77 | 8.52 | S 72% | 0.47 | 1.27 | 0.71 | 0.82 |
| 78 | 8.56 | S 61% | 0.89 | 0.86 | 0.98 | 0.91 |
| 79 | 8.75 | S 59% | 0.78 | 0.75 | 0.81 | 0.78 |
| 80 | 8.79 | S 60% | 1.05 | 1.17 | 1.38 | 1.20 |
| 81 | 8.82 | S 72% | 1.14 | 0.77 | 0.79 | 0.90 |
| 82 | 8.88 | S 71% | 0.81 | 0.99 | 0.93 | 0.91 |
| 83 | 8.90 | S 63% | 1.02 | 0.94 | 1.01 | 0.99 |
| 84 | 8.92 | S 54% | 0.88 | 0.73 | 1.34 | 0.98 |
| 85 | 9.10 | S 72% | 1.06 | 0.89 | 0.82 | 0.93 |
| 86 | 9.14 | S 70% | 0.99 | 0.76 | 0.87 | 0.87 |
| 87 | 9.21 | S 73% | 0.93 | 1.28 | 1.01 | 1.07 |
| 88 | 9.23 | S 67% | 1.55 | 1.55 | 0.68 | 1.26 |
| 89 | 9.28 | S 68% | 0.79 | 0.66 | 0.67 | 0.71 |
| 90 | 9.33 | S 81% | 1.11 | 0.72 | 0.60 | 0.81 |
| 91 | 9.39 | S 64% | 0.63 | 0.60 | 0.86 | 0.70 |
| 92 | 9.50 | S 62% | 1.28 | 1.27 | 0.67 | 1.07 |
| 93 | 9.61 | S 71% | 1.10 | 1.10 | 1.26 | 1.15 |
| 94 | 9.68 | S 73% | 1.33 | 1.11 | 1.20 | 1.21 |
| 95 | 9.70 | S 57% | 1.45 | 1.22 | 1.07 | 1.25 |
| 96 | 9.85 | S 55% | 1.11 | 1.14 | 1.19 | 1.14 |
| 97 | 9.92 | S 62% | 0.99 | 1.23 | 0.94 | 1.05 |
| 98 | 9.94 | S 62% | 1.25 | 1.24 | 1.29 | 1.26 |
| 99 | 10.02 | S 54% | 1.37 | 0.94 | 0.99 | 1.10 |
| 100 | 10.13 | S 48% | 1.88 | 1.49 | 0.86 | 1.41 |
| 101 | 10.22 | S 55% | 1.19 | 1.14 | 0.85 | 1.06 |
| 102 | 10.28 | S 49% | 1.34 | 1.35 | 0.85 | 1.18 |
| 103 | 10.37 | S 61% | 1.28 | 1.18 | 1.00 | 1.15 |
| 104 | 10.40 | S 58% | 1.20 | 1.17 | 0.96 | 1.11 |
| 105 | 10.47 | S 62% | 1.08 | 1.31 | 1.13 | 1.17 |
| 106 | 10.54 | S 56% | 1.23 | 0.95 | 0.78 | 0.99 |
| 107 | 10.55 | S 64% | 1.24 | 0.75 | 0.70 | 0.90 |
| 108 | 10.64 | S 59% | 0.88 | 0.63 | 0.55 | 0.69 |
| 109 | 10.76 | S 57% | 1.47 | 0.97 | 1.16 | 1.20 |
| 110 | 10.79 | S 56% | 1.29 | 0.99 | 1.29 | 1.19 |
| 111 | 10.85 | S 56% | 1.55 | 0.93 | 1.03 | 1.17 |
| 112 | 10.90 | S 58% | 1.15 | 0.93 | 0.96 | 1.01 |
| 113 | 11.01 | S 53% | 1.39 | 1.02 | 1.40 | 1.27 |
| 114 | 11.09 | S 54% | 1.44 | 0.74 | 0.96 | 1.05 |
| 115 | 11.15 | S 53% | 1.45 | 0.95 | 1.09 | 1.16 |
| 116 | 11.21 | S 51% | 1.37 | 0.89 | 1.18 | 1.15 |
| 117 | 11.24 | S 58% | 1.13 | 1.06 | 1.21 | 1.13 |
| 118 | 11.46 | S 57% | 0.69 | 0.72 | 1.14 | 0.85 |
| 119 | 11.47 | S 70% | 0.23 | 0.36 | 0.89 | 0.49 |
| 120 | 11.67 | S 71% | 1.11 | 0.99 | 1.03 | 1.04 |
| 121 | 11.70 | S 58% | 0.78 | 1.00 | 0.85 | 0.88 |
| 122 | 11.94 | S 53% | 0.90 | 0.75 | 0.67 | 0.77 |
| 123 | 12.05 | S 56% | 1.13 | 0.96 | 0.82 | 0.97 |
| 124 | 12.13 | S 52% | 1.38 | 1.20 | 1.55 | 1.38 |
| 125 | 12.35 | S 66% | 0.97 | 1.12 | 1.10 | 1.06 |
| 126 | 12.55 | S 61% | 1.27 | 1.19 | 1.39 | 1.28 |
| 127 | 12.73 | S 66% | 1.12 | 1.04 | 1.05 | 1.07 |
| 128 | 12.85 | S 49% | 1.57 | 1.56 | 1.85 | 1.66 |
| 129 | 13.98 | S 59% | 0.73 | 0.96 | 0.59 | 0.76 |
| 130 | 14.32 | S 59% | 0.87 | 0.94 | 0.72 | 0.84 |
| 131 | 14.65 | S 97% | 1.07 | 0.60 | 1.21 | 0.96 |
| 132 | 14.79 | S 97% | 1.16 | 0.62 | 0.27 | 0.68 |

Over the whole mesh, with the branches numbered by frequency at each wave vector:

| Branch | Range (THz) | Mean γ | Its standard deviation | Heat capacity at 300 K (k) | Mostly |
| --- | --- | --- | --- | --- | --- |
| 1 | 0.27 to 1.72 | −1.51 | 1.76 | 0.996 | S 37% |
| 2 | 0.33 to 2.01 | −1.03 | 1.38 | 0.995 | S 38% |
| 3 | 0.49 to 2.09 | −0.33 | 0.54 | 0.993 | S 35% |
| 4 | 0.71 to 2.19 | −0.49 | 0.56 | 0.992 | S 32% |
| 5 | 0.82 to 2.31 | −0.44 | 0.66 | 0.991 | S 35% |
| 6 | 1.34 to 2.37 | −0.54 | 0.67 | 0.990 | S 34% |
| 7 | 1.42 to 2.49 | −0.33 | 0.51 | 0.989 | S 34% |
| 8 | 1.65 to 2.55 | −0.26 | 0.53 | 0.988 | S 34% |
| 9 | 1.70 to 2.68 | −0.42 | 0.65 | 0.987 | S 36% |
| 10 | 1.79 to 2.76 | −0.27 | 0.54 | 0.986 | S 36% |
| 11 | 1.98 to 2.86 | −0.18 | 0.50 | 0.985 | S 37% |
| 12 | 2.36 to 2.97 | 0.00 | 0.41 | 0.984 | S 39% |
| 13 | 2.57 to 3.02 | −0.01 | 0.33 | 0.983 | S 37% |
| 14 | 2.77 to 3.08 | 0.15 | 0.36 | 0.982 | S 36% |
| 15 | 2.86 to 3.16 | 0.07 | 0.34 | 0.980 | S 38% |
| 16 | 2.98 to 3.23 | 0.16 | 0.31 | 0.979 | S 38% |
| 17 | 3.09 to 3.32 | 0.22 | 0.30 | 0.978 | S 38% |
| 18 | 3.23 to 3.42 | 0.24 | 0.29 | 0.977 | S 39% |
| 19 | 3.31 to 3.54 | 0.33 | 0.31 | 0.976 | S 39% |
| 20 | 3.38 to 3.68 | 0.39 | 0.39 | 0.974 | S 40% |
| 21 | 3.48 to 3.71 | 0.49 | 0.35 | 0.973 | S 40% |
| 22 | 3.55 to 3.80 | 0.48 | 0.31 | 0.972 | S 40% |
| 23 | 3.61 to 3.84 | 0.60 | 0.37 | 0.971 | S 39% |
| 24 | 3.73 to 3.94 | 0.54 | 0.35 | 0.969 | S 40% |
| 25 | 3.77 to 4.05 | 0.48 | 0.34 | 0.968 | S 42% |
| 26 | 3.87 to 4.13 | 0.41 | 0.38 | 0.967 | S 42% |
| 27 | 3.96 to 4.24 | 0.43 | 0.34 | 0.965 | S 42% |
| 28 | 4.03 to 4.33 | 0.43 | 0.35 | 0.964 | S 42% |
| 29 | 4.11 to 4.40 | 0.61 | 0.27 | 0.963 | S 42% |
| 30 | 4.19 to 4.52 | 0.59 | 0.30 | 0.961 | S 42% |
| 31 | 4.27 to 4.59 | 0.50 | 0.31 | 0.960 | S 42% |
| 32 | 4.35 to 4.63 | 0.60 | 0.29 | 0.958 | S 42% |
| 33 | 4.44 to 4.70 | 0.67 | 0.24 | 0.957 | S 44% |
| 34 | 4.51 to 4.82 | 0.73 | 0.27 | 0.955 | S 44% |
| 35 | 4.59 to 4.91 | 0.72 | 0.21 | 0.953 | S 45% |
| 36 | 4.71 to 5.02 | 0.71 | 0.24 | 0.951 | S 44% |
| 37 | 4.83 to 5.11 | 0.77 | 0.28 | 0.949 | S 44% |
| 38 | 4.93 to 5.17 | 0.79 | 0.18 | 0.947 | S 45% |
| 39 | 5.02 to 5.24 | 0.82 | 0.21 | 0.946 | S 43% |
| 40 | 5.08 to 5.33 | 0.83 | 0.21 | 0.944 | S 41% |
| 41 | 5.17 to 5.41 | 0.82 | 0.17 | 0.943 | S 41% |
| 42 | 5.23 to 5.48 | 0.87 | 0.13 | 0.941 | S 42% |
| 43 | 5.31 to 5.58 | 0.86 | 0.14 | 0.939 | S 45% |
| 44 | 5.37 to 5.63 | 0.89 | 0.15 | 0.937 | S 45% |
| 45 | 5.47 to 5.69 | 0.86 | 0.16 | 0.935 | S 46% |
| 46 | 5.57 to 5.83 | 0.89 | 0.15 | 0.933 | S 48% |
| 47 | 5.63 to 5.95 | 0.84 | 0.13 | 0.931 | S 48% |
| 48 | 5.79 to 6.05 | 0.83 | 0.14 | 0.928 | S 49% |
| 49 | 5.91 to 6.16 | 0.84 | 0.14 | 0.925 | S 52% |
| 50 | 6.00 to 6.26 | 0.86 | 0.14 | 0.923 | S 55% |
| 51 | 6.07 to 6.33 | 0.77 | 0.15 | 0.921 | S 54% |
| 52 | 6.17 to 6.42 | 0.78 | 0.18 | 0.919 | S 54% |
| 53 | 6.30 to 6.63 | 0.73 | 0.17 | 0.915 | S 57% |
| 54 | 6.47 to 6.71 | 0.96 | 0.18 | 0.912 | S 52% |
| 55 | 6.61 to 6.93 | 1.10 | 0.11 | 0.908 | S 50% |
| 56 | 6.74 to 7.00 | 1.04 | 0.11 | 0.905 | S 58% |
| 57 | 6.86 to 7.13 | 1.00 | 0.11 | 0.902 | S 55% |
| 58 | 6.91 to 7.23 | 0.98 | 0.15 | 0.900 | S 56% |
| 59 | 7.06 to 7.29 | 1.02 | 0.16 | 0.898 | S 61% |
| 60 | 7.14 to 7.38 | 0.93 | 0.15 | 0.896 | S 57% |
| 61 | 7.23 to 7.44 | 0.88 | 0.11 | 0.893 | S 66% |
| 62 | 7.29 to 7.50 | 0.87 | 0.09 | 0.890 | S 65% |
| 63 | 7.45 to 7.58 | 0.96 | 0.12 | 0.888 | S 69% |
| 64 | 7.54 to 7.67 | 0.93 | 0.12 | 0.885 | S 72% |
| 65 | 7.62 to 7.75 | 0.92 | 0.12 | 0.883 | S 71% |
| 66 | 7.67 to 7.82 | 0.95 | 0.17 | 0.881 | S 69% |
| 67 | 7.73 to 7.90 | 0.89 | 0.18 | 0.879 | S 71% |
| 68 | 7.80 to 7.97 | 1.06 | 0.18 | 0.878 | S 67% |
| 69 | 7.86 to 8.03 | 1.11 | 0.12 | 0.875 | S 68% |
| 70 | 7.93 to 8.11 | 1.04 | 0.11 | 0.874 | S 71% |
| 71 | 7.99 to 8.17 | 1.08 | 0.12 | 0.871 | S 70% |
| 72 | 8.07 to 8.31 | 1.00 | 0.15 | 0.868 | S 73% |
| 73 | 8.14 to 8.36 | 0.93 | 0.10 | 0.866 | S 72% |
| 74 | 8.25 to 8.48 | 0.95 | 0.08 | 0.863 | S 70% |
| 75 | 8.39 to 8.53 | 0.95 | 0.07 | 0.861 | S 70% |
| 76 | 8.44 to 8.59 | 0.96 | 0.08 | 0.859 | S 72% |
| 77 | 8.50 to 8.64 | 1.01 | 0.10 | 0.857 | S 73% |
| 78 | 8.57 to 8.72 | 0.98 | 0.08 | 0.855 | S 72% |
| 79 | 8.63 to 8.80 | 0.97 | 0.10 | 0.853 | S 71% |
| 80 | 8.67 to 8.86 | 0.96 | 0.13 | 0.851 | S 72% |
| 81 | 8.74 to 8.92 | 0.97 | 0.12 | 0.849 | S 71% |
| 82 | 8.82 to 8.97 | 0.95 | 0.10 | 0.847 | S 71% |
| 83 | 8.89 to 9.01 | 0.95 | 0.11 | 0.845 | S 71% |
| 84 | 8.92 to 9.08 | 1.01 | 0.11 | 0.843 | S 69% |
| 85 | 9.04 to 9.17 | 0.98 | 0.07 | 0.841 | S 70% |
| 86 | 9.08 to 9.23 | 0.96 | 0.08 | 0.839 | S 69% |
| 87 | 9.14 to 9.31 | 0.99 | 0.08 | 0.837 | S 68% |
| 88 | 9.20 to 9.43 | 0.98 | 0.10 | 0.834 | S 69% |
| 89 | 9.28 to 9.50 | 0.91 | 0.08 | 0.832 | S 63% |
| 90 | 9.32 to 9.60 | 0.91 | 0.08 | 0.829 | S 64% |
| 91 | 9.40 to 9.65 | 0.94 | 0.09 | 0.827 | S 65% |
| 92 | 9.50 to 9.71 | 0.98 | 0.10 | 0.825 | S 64% |
| 93 | 9.58 to 9.74 | 1.05 | 0.12 | 0.822 | S 65% |
| 94 | 9.67 to 9.80 | 1.03 | 0.12 | 0.820 | S 64% |
| 95 | 9.70 to 9.84 | 1.07 | 0.10 | 0.819 | S 61% |
| 96 | 9.79 to 9.89 | 1.08 | 0.08 | 0.816 | S 60% |
| 97 | 9.85 to 9.96 | 1.09 | 0.08 | 0.814 | S 58% |
| 98 | 9.89 to 10.05 | 1.10 | 0.09 | 0.812 | S 59% |
| 99 | 9.97 to 10.15 | 1.11 | 0.13 | 0.809 | S 56% |
| 100 | 10.02 to 10.20 | 1.06 | 0.16 | 0.807 | S 57% |
| 101 | 10.10 to 10.27 | 1.08 | 0.11 | 0.805 | S 57% |
| 102 | 10.20 to 10.35 | 1.08 | 0.08 | 0.802 | S 52% |
| 103 | 10.32 to 10.39 | 1.11 | 0.08 | 0.799 | S 54% |
| 104 | 10.37 to 10.48 | 1.07 | 0.09 | 0.797 | S 53% |
| 105 | 10.44 to 10.54 | 1.03 | 0.08 | 0.795 | S 58% |
| 106 | 10.51 to 10.60 | 1.01 | 0.07 | 0.793 | S 56% |
| 107 | 10.55 to 10.66 | 0.99 | 0.07 | 0.791 | S 56% |
| 108 | 10.62 to 10.71 | 0.98 | 0.13 | 0.789 | S 56% |
| 109 | 10.70 to 10.77 | 1.09 | 0.11 | 0.787 | S 54% |
| 110 | 10.75 to 10.90 | 1.12 | 0.12 | 0.784 | S 55% |
| 111 | 10.79 to 10.93 | 1.22 | 0.07 | 0.782 | S 55% |
| 112 | 10.88 to 11.04 | 1.19 | 0.07 | 0.779 | S 55% |
| 113 | 10.97 to 11.08 | 1.16 | 0.07 | 0.777 | S 56% |
| 114 | 11.02 to 11.20 | 1.07 | 0.04 | 0.773 | S 55% |
| 115 | 11.12 to 11.26 | 1.06 | 0.05 | 0.771 | S 57% |
| 116 | 11.22 to 11.38 | 1.02 | 0.06 | 0.767 | S 59% |
| 117 | 11.24 to 11.46 | 0.76 | 0.24 | 0.763 | S 60% |
| 118 | 11.43 to 11.52 | 0.79 | 0.21 | 0.761 | S 62% |
| 119 | 11.47 to 11.59 | 0.98 | 0.17 | 0.759 | S 56% |
| 120 | 11.53 to 11.70 | 1.01 | 0.10 | 0.756 | S 55% |
| 121 | 11.59 to 11.77 | 1.01 | 0.10 | 0.753 | S 57% |
| 122 | 11.69 to 11.94 | 0.98 | 0.15 | 0.750 | S 56% |
| 123 | 11.75 to 12.04 | 1.06 | 0.07 | 0.746 | S 56% |
| 124 | 12.12 to 12.28 | 1.29 | 0.08 | 0.735 | S 53% |
| 125 | 12.28 to 12.43 | 1.10 | 0.08 | 0.729 | S 63% |
| 126 | 12.44 to 12.56 | 1.20 | 0.04 | 0.724 | S 64% |
| 127 | 12.59 to 12.81 | 1.04 | 0.06 | 0.717 | S 64% |
| 128 | 12.81 to 12.99 | 1.70 | 0.05 | 0.710 | Mg 51% |
| 129 | 13.49 to 14.00 | 0.77 | 0.02 | 0.681 | S 60% |
| 130 | 13.76 to 14.31 | 0.85 | 0.02 | 0.670 | S 60% |
| 131 | 14.62 to 14.65 | 0.96 | 0.00 | 0.646 | S 98% |
| 132 | 14.75 to 14.79 | 0.68 | 0.00 | 0.641 | S 98% |

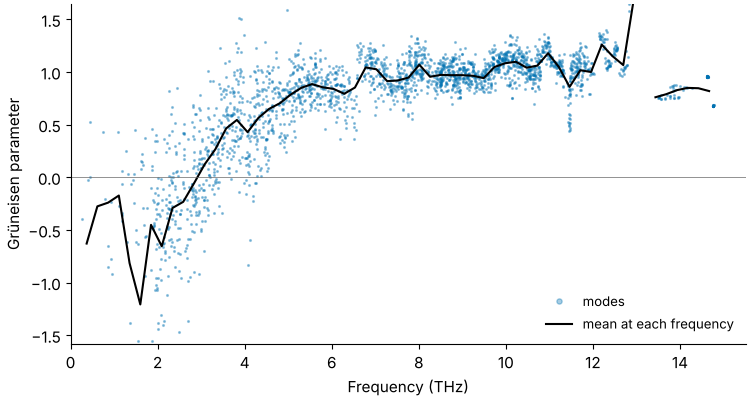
The volume Grüneisen parameters of 2,500 modes of S12 picked at random from the mesh, of which 35 lie outside the plot. A positive one softens as the crystal swells. Modes with a negative one hold 10.1% of the heat capacity at 300 K.

#### Expansion to first order

Warming at a fixed cell builds up a thermal pressure, positive in compression, whose slope with temperature is Σ c·γᵢ/V over the modes, where c is a mode's heat capacity. Letting the cell yield turns that into α = S·Σ c·γ/V. At 300 K, Cv = 2.6238 k per atom and V = 18.713 Å³ per atom, so Cv/V = 1.9359 MPa/K.

| Direction | γ, weighted by heat capacity | Thermal pressure's slope (MPa/K) | α (10⁻⁶/K) |
| --- | --- | --- | --- |
| xx | 0.834 | 1.614 | 10.50 |
| yy | 0.572 | 1.106 | 8.10 |
| zz | 0.745 | 1.442 | 6.78 |
| yz | −0.092 | −0.179 | 5.06 |
| xz | 0.108 | 0.210 | −3.12 |
| xy | −0.004 | −0.007 | −0.40 |

The first three add up to a volume coefficient of 25.4×10⁻⁶/K, and the shears are engineering strains. The tensor's principal values are 4.6, 9.2, 11.5×10⁻⁶/K. Zero-point motion alone swells the static cell by 0.54% in volume. The heat capacity at constant pressure adds T·V·α·C·α, which is 0.0139 k per atom at 300 K.

| T (K) | γ = αBV/Cv | α along a (10⁻⁶/K) | along b | along c | α volume | Volume over the static one (%) | Cp (J/(K mol of atoms)) |
| --- | --- | --- | --- | --- | --- | --- | --- |
| 30 | 0.203 | 0.89 | −0.06 | −0.35 | 0.84 | 0.540 | 1.437 |
| 40 | 0.347 | 1.67 | 0.38 | −0.18 | 2.62 | 0.541 | 2.621 |
| 50 | 0.405 | 2.45 | 0.92 | 0.15 | 4.58 | 0.545 | 3.926 |
| 75 | 0.421 | 4.17 | 2.28 | 1.33 | 8.97 | 0.562 | 7.386 |
| 100 | 0.410 | 5.60 | 3.58 | 2.58 | 12.65 | 0.589 | 10.702 |
| 125 | 0.403 | 6.80 | 4.75 | 3.65 | 15.73 | 0.625 | 13.525 |
| 150 | 0.401 | 7.76 | 5.72 | 4.50 | 18.24 | 0.667 | 15.775 |
| 200 | 0.401 | 9.13 | 7.10 | 5.66 | 21.79 | 0.768 | 18.873 |
| 250 | 0.402 | 9.97 | 7.96 | 6.35 | 23.98 | 0.883 | 20.747 |
| 300 | 0.403 | 10.51 | 8.51 | 6.78 | 25.38 | 1.007 | 21.931 |
| 350 | 0.404 | 10.86 | 8.87 | 7.06 | 26.31 | 1.136 | 22.718 |
| 400 | 0.404 | 11.11 | 9.12 | 7.26 | 26.95 | 1.269 | 23.266 |
| 450 | 0.405 | 11.28 | 9.30 | 7.39 | 27.40 | 1.405 | 23.664 |
| 500 | 0.405 | 11.41 | 9.43 | 7.49 | 27.74 | 1.543 | 23.964 |
| 600 | 0.406 | 11.58 | 9.60 | 7.63 | 28.19 | 1.823 | 24.384 |
| 700 | 0.406 | 11.69 | 9.71 | 7.71 | 28.47 | 2.106 | 24.664 |
| 800 | 0.406 | 11.76 | 9.78 | 7.77 | 28.65 | 2.392 | 24.868 |
| 900 | 0.406 | 11.81 | 9.83 | 7.80 | 28.78 | 2.679 | 25.026 |
| 1000 | 0.406 | 11.84 | 9.87 | 7.83 | 28.87 | 2.967 | 25.156 |

Under 30 K the mesh is too coarse for the few modes that count.

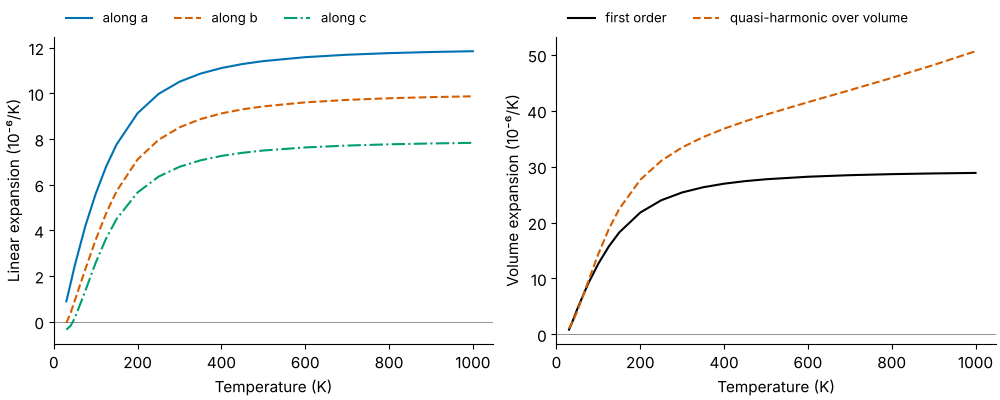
The coefficients of thermal expansion of S12, along the conventional cell's axes to first order (left) and of its volume (right). The quasi-harmonic curve ends where its least free energy leaves the volumes in the fit, or at 1,000 K.

#### The quasi-harmonic approximation over volume

At each of these volumes the cell's shape and the atoms were relaxed in the static potential, and the phonons were calculated again. Energies are in meV per atom, the static one being measured from the static minimum.

| Change (%) | Volume (Å³/atom) | Static energy | Static pressure (GPa) | Lowest mode (THz) | Mean (THz) | Phonons' free energy at 0 K | 300 K | 600 K | 900 K | In the fit |
| --- | --- | --- | --- | --- | --- | --- | --- | --- | --- | --- |
| −3.5 | 18.058 | 3.15 | 1.685 | 0.27 | 7.663 | 47.54 | 11.46 | −93.07 | −236.34 | yes |
| −2.0 | 18.339 | 0.91 | 0.874 | 0.27 | 7.575 | 46.99 | 10.58 | −94.63 | −238.63 | yes |
| −1.0 | 18.526 | 0.19 | 0.370 | 0.28 | 7.519 | 46.64 | 10.02 | −95.62 | −240.08 | yes |
| 0.0 | 18.713 | 0.00 | 0.000 | 0.26 | 7.475 | 46.37 | 9.44 | −96.68 | −241.64 | yes |
| 1.0 | 18.900 | 0.23 | −0.423 | 0.27 | 7.424 | 46.06 | 8.88 | −97.69 | −243.13 | yes |
| 2.0 | 19.087 | 1.01 | −0.910 | 0.28 | 7.362 | 45.67 | 8.18 | −98.97 | −245.01 | yes |
| 3.5 | 19.368 | 3.24 | −1.635 | 0.28 | 7.261 | 45.05 | 6.99 | −101.13 | −248.19 | yes |
| 5.0 | 19.649 | 6.71 | −2.318 | 0.27 | 7.161 | 44.42 | 5.77 | −103.39 | −251.52 | yes |
| 7.0 | 20.023 | 13.12 | −3.148 | 0.27 | 7.029 | 43.61 | 4.12 | −106.43 | −256.00 | yes |
| 9.5 | 20.491 | 23.63 | −4.025 | 0.25 | 6.877 | 42.66 | 2.18 | −110.01 | −261.29 | yes |

The static energy is fitted by a third-order Birch–Murnaghan curve, which gives the calculated pressures within 0.13 GPa, and the phonons' free energy by a parabola, which misses it at 300 K by at most 0.136 meV per atom. Their sum F is least at the equilibrium volume. There B = V·∂²F/∂V², α = (∂s/∂V)/B with s the entropy, and Cp = Cv + T·V·B·α².

| T (K) | Volume (Å³/atom) | B (GPa) | α volume (10⁻⁶/K) | The same to first order | Cp (J/(K mol of atoms)) |
| --- | --- | --- | --- | --- | --- |
| 0 | 18.8261 | 45.6 | 0.0 | 0.0 | 0.000 |
| 50 | 18.8267 | 45.5 | 4.2 | 4.6 | 3.953 |
| 75 | 18.8303 | 45.4 | 9.3 | 9.0 | 7.439 |
| 100 | 18.8358 | 45.3 | 14.4 | 12.6 | 10.775 |
| 125 | 18.8437 | 45.1 | 18.8 | 15.7 | 13.610 |
| 150 | 18.8534 | 45.0 | 22.5 | 18.2 | 15.866 |
| 200 | 18.8772 | 44.6 | 27.6 | 21.8 | 18.969 |
| 250 | 18.9051 | 44.2 | 31.0 | 24.0 | 20.848 |
| 300 | 18.9355 | 43.8 | 33.4 | 25.4 | 22.038 |
| 350 | 18.9684 | 43.4 | 35.3 | 26.3 | 22.836 |
| 400 | 19.0024 | 43.0 | 36.8 | 26.9 | 23.398 |
| 450 | 19.0377 | 42.6 | 38.1 | 27.4 | 23.814 |
| 500 | 19.0748 | 42.1 | 39.3 | 27.7 | 24.135 |
| 600 | 19.1521 | 41.3 | 41.5 | 28.2 | 24.609 |
| 700 | 19.2335 | 40.4 | 43.7 | 28.5 | 24.959 |
| 800 | 19.3199 | 39.4 | 45.9 | 28.7 | 25.251 |
| 900 | 19.4111 | 38.5 | 48.2 | 28.8 | 25.518 |
| 1000 | 19.5072 | 37.5 | 50.6 | 28.9 | 25.779 |

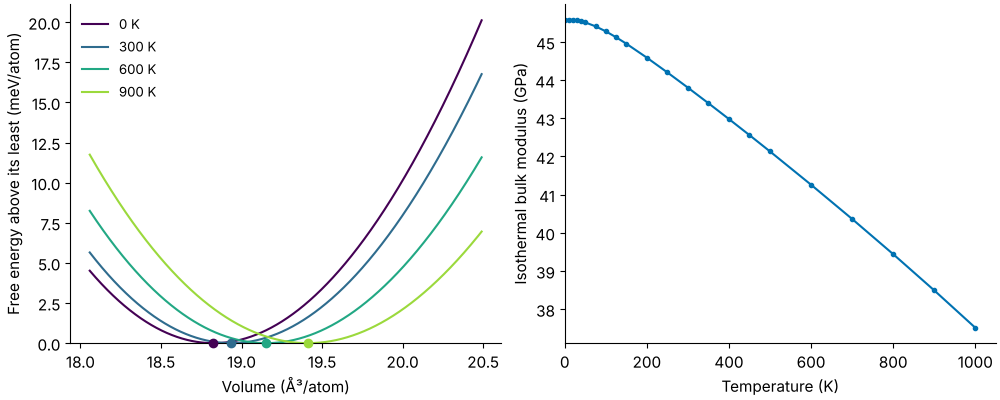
The fitted quasi-harmonic free energy of S12 against volume, each curve measured from its own lowest value, with a dot on each minimum that lies inside the range (left). The bulk modulus is the curvature at the minimum (right).

#### Error bars

The first-order calculation was repeated with a supercell of 924 atoms, a mesh of 8×8×2 and strains of ±1.0%. Its lowest mode is 0.42 THz. At 300 K the two runs give the following.

| Run | α along a (10⁻⁶/K) | along b | along c | α volume | γ = αBV/Cv | Static B (GPa) | Cp (J/(K mol of atoms)) | Entropy (J/(K mol of atoms)) |
| --- | --- | --- | --- | --- | --- | --- | --- | --- |
| Main | 10.51 | 8.51 | 6.78 | 25.38 | 0.40 | 30.75 | 21.93 | 25.31 |
| Repeated | 11.86 | 10.17 | 6.53 | 29.26 | 0.49 | 32.27 | 21.94 | 25.30 |

The fit over volume was repeated without an outer volume.

| Fit | B (GPa) | α volume (10⁻⁶/K) |
| --- | --- | --- |
| All volumes | 43.80 | 33.44 |
| Without the smallest | 44.12 | 33.53 |
| Without the largest | 42.99 | 34.35 |

| Value | Source | Arithmetic | Change |
| --- | --- | --- | --- |
| Volume expansion, first order (10⁻⁶/K) | supercell, mesh and strain | 29.26 − 25.38 | 3.88 |
| Volume expansion, first order (10⁻⁶/K) | the two theories | 33.44 − 25.38 | 8.06 |
| Volume expansion, quasi-harmonic over volume (10⁻⁶/K) | the two theories | 25.38 − 33.44 | −8.06 |
| Volume expansion, quasi-harmonic over volume (10⁻⁶/K) | the fit's range | 34.35 − 33.44 | 0.91 |
| Grüneisen parameter, αBV/Cv | supercell, mesh and strain | 0.49 − 0.40 | 0.09 |
| Grüneisen parameter, αBV/Cv | the two theories | 8.06 × 0.0159, which is BV/Cv in 10⁶ K | 0.13 |
| Cp (J/(K mol of atoms)) | supercell, mesh and strain | 21.94 − 21.93 | 0.01 |
| Cp (J/(K mol of atoms)) | the expansion's bar | 2 × 8.95/25.38 × 0.12, which is Cp − Cv | 0.08 |
| Vibrational entropy (J/(K mol of atoms)) | supercell, mesh and strain | 25.30 − 25.31 | −0.01 |
| Static bulk modulus (GPa) | supercell, mesh and strain | 32.27 − 30.75 | 1.52 |
| Bulk modulus, quasi-harmonic over volume (GPa) | the fit's range | 42.99 − 43.80 | −0.81 |

A value's bar is the root of the sum of the squares of its changes, and at least one in the last place that is printed.

### The polymorph's values

| At 300 K | Value | Error bar | The bar covers |
| --- | --- | --- | --- |
| Volume expansion, first order (10⁻⁶/K) | 25.4 | ±8.9 | supercell, mesh and strain; the two theories |
| Volume expansion, quasi-harmonic over volume (10⁻⁶/K) | 33.4 | ±8.1 | the two theories; the fit's range |
| Grüneisen parameter, αBV/Cv | 0.40 | ±0.16 | supercell, mesh and strain; the two theories |
| Cp (J/(K mol of atoms)) | 21.93 | ±0.08 | supercell, mesh and strain; the expansion's bar |
| Vibrational entropy (J/(K mol of atoms)) | 25.31 | ±0.01 | supercell, mesh and strain |
| Static bulk modulus (GPa) | 30.7 | ±1.5 | supercell, mesh and strain |
| Bulk modulus, quasi-harmonic over volume (GPa) | 43.8 | ±0.8 | the fit's range |
| Cp (J/(g K)) | 0.612 | ±0.002 | supercell, mesh and strain; the expansion's bar |
| Debye temperature of the hot limit, from the mean square frequency (K) | 506 | not calculated | nothing |

The linear expansion of S12 at 300 K, to first order and in 10⁻⁶/K, is:

| Run | Along a | Along b | Along c | Least principal value | Middle | Greatest |
| --- | --- | --- | --- | --- | --- | --- |
| Main | 10.5 | 8.5 | 6.8 | 4.6 | 9.2 | 11.5 |
| Repeated with other settings | 11.9 | 10.2 | 6.5 | −1.1 | 10.3 | 20.0 |

As a test, six supercells were drawn from the harmonic phonons' own distribution of displacements, with zero-point motion. This is the rms force that the harmonic constants miss in them, as a share of the whole, at the first of 100, 300 and 600 K where it passes 40%. The test's supercell is smaller than the phonons', and has harmonic constants of its own. A large share need not shift an element's mean frequency much.

| T (K) | All atoms of S12 | Mg | S | V | Se |
| --- | --- | --- | --- | --- | --- |
| 600 | 33% | 40% | 30% | 35% | 36% |

No bar covers anharmonicity beyond the quasi-harmonic level or the functional's error. The two runs' linear values differ by over half of their range, so the anisotropy isn't resolved. The potential has no spins, so magnetic order, its heat capacity and its coupling to the lattice are left out. For Mg in S12 40% of the rms force isn't harmonic at 600 K, so that element's motion is rough from there. No separate long-range electric term is added to the phonons, so the splitting of longitudinal from transverse optical modes is missing at Γ and rough near it. Values above room temperature assume that the phase survives.

## Thermal conductivity of the lattice of polymorph S12

The phonons here are calculated in the learned interatomic potential that was used for the structure search.

Phonons carry heat in two ways. Each mode travels as a particle until it is scattered, which gives κ = Σ c·v·v·τ/V from its heat capacity c, group velocity v and lifetime τ. Where branches lie closer together than their widths, heat also passes between them like a wave. That second part, the coherence, comes from the terms of the Green–Kubo formula that join two different branches at one wave vector, each weighted by a Lorentzian of their difference in frequency with the sum of their widths. It is negligible in simple crystals, but its share grows with temperature, and it can dominate in large or soft cells. Both need the modes' widths, and so the cubic part of the energy.

### Polymorph S12

The structure (44 atoms in the primitive cell) is at rest in the potential, and its harmonic constants come from a supercell of 2332 atoms.

#### How anharmonic it is

Six supercells were drawn at each temperature from the harmonic phonons' own distribution of displacements, with zero-point motion and without modes under 0.3 THz. The measure is the rms of the force that the harmonic constants miss, over the rms of the whole force. The test's supercell is smaller than the phonons', and has harmonic constants of its own. Perturbation theory is taken here to be rough where that passes 0.4.

| T (K) | All atoms | Mg | S | V | Se |
| --- | --- | --- | --- | --- | --- |
| 100 | 0.180 | 0.207 | 0.172 | 0.182 | 0.179 |
| 300 | 0.247 | 0.311 | 0.220 | 0.260 | 0.295 |
| 600 | 0.333 | 0.405 | 0.303 | 0.346 | 0.359 |

#### Third-order force constants

Each atom of the primitive cell was moved by ±0.03 Å along each axis, together with each atom within 5.60 Å of it, in a supercell of 176 atoms. That took 59,544 supercells. From the force F on a third atom, Φ = −[F(+,+) − F(+,−) − F(−,+) + F(−,−)]/(4h²), where h is the step. The constants were kept for the 31,448 ordered sets of three atoms, the first in the primitive cell, that all lie within that range of one another. They should not depend on the order of the three, and averaging over the orders changed them by 0.94%. They should also sum to zero over any one atom, since moving the whole crystal costs nothing. The cut-off breaks that rule slightly, and restoring it changed them by 2.20%.

#### Widths

A mode decays into two others, or merges with one, at a rate given by the golden rule, and its width is that rate over 2π. The sum runs over a mesh of 147 wave vectors, of which 74 are distinct, with tetrahedra for the conservation of energy. Natural isotopes add a width that doesn't depend on temperature. Widths here are full widths in THz, and a lifetime is τ = 1/(2π × width). These are the optical modes at Γ. The rule fails for a mode that is wider than its frequency, and overstates the isotopes' width in a flat branch. No separate long-range electric term is added to the phonons, so the splitting of longitudinal from transverse optical modes is missing at Γ and rough near it.

| Mode | THz | Width at 100 K | 300 K | 600 K | From isotopes | Lifetime at 300 K (ps) |
| --- | --- | --- | --- | --- | --- | --- |
| 4 | 0.71 | 0.0074 | 0.0291 | 0.0602 | 0.0000 | 5.47 |
| 5 | 0.80 | 0.0062 | 0.0229 | 0.0470 | 0.0000 | 6.95 |
| 6 | 1.31 | 0.0156 | 0.0594 | 0.1222 | 0.0000 | 2.68 |
| 7 | 1.37 | 0.0114 | 0.0460 | 0.0955 | 0.0000 | 3.45 |
| 8 | 1.70 | 0.0197 | 0.0749 | 0.1542 | 0.0002 | 2.12 |
| 9 | 1.77 | 0.0261 | 0.1006 | 0.2072 | 0.0003 | 1.58 |
| 10 | 1.95 | 0.0322 | 0.1209 | 0.2487 | 0.0009 | 1.31 |
| 11 | 2.23 | 0.0611 | 0.2315 | 0.4757 | 0.0003 | 0.687 |
| 12 | 2.40 | 0.0300 | 0.1207 | 0.2500 | 0.0015 | 1.30 |
| 13 | 2.59 | 0.0462 | 0.1839 | 0.3807 | 0.0014 | 0.859 |
| 14 | 2.85 | 0.0270 | 0.1113 | 0.2318 | 0.0021 | 1.40 |
| 15 | 2.97 | 0.0517 | 0.1959 | 0.4034 | 0.0018 | 0.805 |
| 16 | 3.08 | 0.0340 | 0.1231 | 0.2526 | 0.0029 | 1.26 |
| 17 | 3.17 | 0.0248 | 0.1005 | 0.2089 | 0.0032 | 1.53 |
| 18 | 3.37 | 0.0357 | 0.1419 | 0.2942 | 0.0016 | 1.11 |
| 19 | 3.48 | 0.0450 | 0.1675 | 0.3448 | 0.0019 | 0.939 |
| 20 | 3.69 | 0.0441 | 0.1629 | 0.3350 | 0.0021 | 0.965 |
| 21 | 3.70 | 0.0421 | 0.1679 | 0.3478 | 0.0037 | 0.927 |
| 22 | 3.76 | 0.0480 | 0.1886 | 0.3901 | 0.0036 | 0.828 |
| 23 | 3.77 | 0.0626 | 0.2174 | 0.4441 | 0.0017 | 0.726 |
| 24 | 3.84 | 0.0495 | 0.1801 | 0.3700 | 0.0007 | 0.880 |
| 25 | 4.00 | 0.0476 | 0.1741 | 0.3579 | 0.0017 | 0.905 |
| 26 | 4.08 | 0.0425 | 0.1522 | 0.3125 | 0.0014 | 1.04 |
| 27 | 4.24 | 0.0551 | 0.2156 | 0.4468 | 0.0006 | 0.736 |
| 28 | 4.29 | 0.2367 | 0.6995 | 1.4003 | 0.0009 | 0.227 |
| 29 | 4.37 | 0.0424 | 0.1576 | 0.3249 | 0.0010 | 1.00 |
| 30 | 4.50 | 0.0412 | 0.1518 | 0.3128 | 0.0014 | 1.04 |
| 31 | 4.52 | 0.0354 | 0.1247 | 0.2559 | 0.0017 | 1.26 |
| 32 | 4.61 | 0.0449 | 0.1636 | 0.3362 | 0.0016 | 0.963 |
| 33 | 4.67 | 0.0515 | 0.1760 | 0.3593 | 0.0012 | 0.898 |
| 34 | 4.80 | 0.0365 | 0.1355 | 0.2796 | 0.0009 | 1.17 |
| 35 | 4.91 | 0.0316 | 0.1195 | 0.2475 | 0.0013 | 1.32 |
| 36 | 5.03 | 0.0567 | 0.1982 | 0.4063 | 0.0009 | 0.799 |
| 37 | 5.10 | 0.0399 | 0.1410 | 0.2893 | 0.0007 | 1.12 |
| 38 | 5.16 | 0.0601 | 0.2160 | 0.4440 | 0.0008 | 0.734 |
| 39 | 5.24 | 0.0701 | 0.2462 | 0.5040 | 0.0075 | 0.627 |
| 40 | 5.28 | 0.0762 | 0.2616 | 0.5343 | 0.0052 | 0.597 |
| 41 | 5.30 | 0.0503 | 0.1727 | 0.3533 | 0.0037 | 0.902 |
| 42 | 5.45 | 0.0328 | 0.1177 | 0.2420 | 0.0016 | 1.33 |
| 43 | 5.59 | 0.0557 | 0.1878 | 0.3840 | 0.0015 | 0.841 |
| 44 | 5.63 | 0.0594 | 0.1982 | 0.4043 | 0.0100 | 0.765 |
| 45 | 5.69 | 0.0494 | 0.1721 | 0.3531 | 0.0006 | 0.921 |
| 46 | 5.78 | 0.0702 | 0.2247 | 0.4559 | 0.0007 | 0.706 |
| 47 | 5.94 | 0.0520 | 0.1760 | 0.3598 | 0.0027 | 0.891 |
| 48 | 5.97 | 0.0775 | 0.2635 | 0.5381 | 0.0036 | 0.596 |
| 49 | 6.12 | 0.0464 | 0.1584 | 0.3241 | 0.0034 | 0.984 |
| 50 | 6.18 | 0.0518 | 0.1699 | 0.3460 | 0.0059 | 0.905 |
| 51 | 6.24 | 0.0479 | 0.1635 | 0.3339 | 0.0013 | 0.966 |
| 52 | 6.37 | 0.0606 | 0.2005 | 0.4079 | 0.0028 | 0.783 |
| 53 | 6.63 | 0.1062 | 0.3288 | 0.6640 | 0.0035 | 0.479 |
| 54 | 6.71 | 0.0884 | 0.2763 | 0.5582 | 0.0108 | 0.554 |
| 55 | 6.89 | 0.0566 | 0.1791 | 0.3627 | 0.0148 | 0.821 |
| 56 | 6.97 | 0.0841 | 0.2601 | 0.5249 | 0.0118 | 0.585 |
| 57 | 7.12 | 0.0586 | 0.1927 | 0.3925 | 0.0042 | 0.808 |
| 58 | 7.19 | 0.0687 | 0.2251 | 0.4593 | 0.0057 | 0.690 |
| 59 | 7.27 | 0.0952 | 0.2877 | 0.5791 | 0.0027 | 0.548 |
| 60 | 7.35 | 0.0639 | 0.2006 | 0.4058 | 0.0096 | 0.757 |
| 61 | 7.40 | 0.1258 | 0.3588 | 0.7174 | 0.0083 | 0.434 |
| 62 | 7.47 | 0.0775 | 0.2363 | 0.4766 | 0.0038 | 0.663 |
| 63 | 7.52 | 0.0681 | 0.2079 | 0.4193 | 0.0080 | 0.737 |
| 64 | 7.61 | 0.0824 | 0.2392 | 0.4794 | 0.0083 | 0.643 |
| 65 | 7.63 | 0.0821 | 0.2468 | 0.4971 | 0.0036 | 0.636 |
| 66 | 7.74 | 0.0832 | 0.2404 | 0.4819 | 0.0039 | 0.651 |
| 67 | 7.76 | 0.0948 | 0.2780 | 0.5582 | 0.0064 | 0.560 |
| 68 | 7.83 | 0.0725 | 0.2127 | 0.4269 | 0.0049 | 0.731 |
| 69 | 7.94 | 0.1133 | 0.3208 | 0.6410 | 0.0144 | 0.475 |
| 70 | 8.00 | 0.0703 | 0.2065 | 0.4143 | 0.0084 | 0.741 |
| 71 | 8.02 | 0.1042 | 0.2890 | 0.5756 | 0.0040 | 0.543 |
| 72 | 8.09 | 0.1074 | 0.3089 | 0.6186 | 0.0047 | 0.508 |
| 73 | 8.15 | 0.0886 | 0.2507 | 0.5012 | 0.0033 | 0.626 |
| 74 | 8.26 | 0.0738 | 0.2139 | 0.4285 | 0.0078 | 0.718 |
| 75 | 8.39 | 0.0801 | 0.2314 | 0.4632 | 0.0047 | 0.674 |
| 76 | 8.46 | 0.0874 | 0.2594 | 0.5208 | 0.0069 | 0.598 |
| 77 | 8.52 | 0.0766 | 0.2100 | 0.4181 | 0.0040 | 0.744 |
| 78 | 8.56 | 0.0679 | 0.1852 | 0.3679 | 0.0042 | 0.841 |
| 79 | 8.75 | 0.0672 | 0.1854 | 0.3691 | 0.0070 | 0.827 |
| 80 | 8.79 | 0.0816 | 0.2281 | 0.4552 | 0.0090 | 0.671 |
| 81 | 8.82 | 0.0654 | 0.1811 | 0.3610 | 0.0089 | 0.837 |
| 82 | 8.88 | 0.0793 | 0.2148 | 0.4266 | 0.0089 | 0.712 |
| 83 | 8.90 | 0.0732 | 0.1954 | 0.3875 | 0.0061 | 0.790 |
| 84 | 8.92 | 0.0672 | 0.1820 | 0.3614 | 0.0154 | 0.806 |
| 85 | 9.10 | 0.0853 | 0.2255 | 0.4462 | 0.0053 | 0.690 |
| 86 | 9.14 | 0.0726 | 0.1964 | 0.3899 | 0.0066 | 0.784 |
| 87 | 9.21 | 0.0830 | 0.2202 | 0.4359 | 0.0029 | 0.713 |
| 88 | 9.23 | 0.0769 | 0.1990 | 0.3928 | 0.0057 | 0.778 |
| 89 | 9.28 | 0.0516 | 0.1357 | 0.2683 | 0.0044 | 1.14 |
| 90 | 9.33 | 0.0486 | 0.1278 | 0.2529 | 0.0057 | 1.19 |
| 91 | 9.39 | 0.0717 | 0.1904 | 0.3771 | 0.0021 | 0.827 |
| 92 | 9.50 | 0.0601 | 0.1622 | 0.3220 | 0.0063 | 0.944 |
| 93 | 9.61 | 0.0649 | 0.1650 | 0.3245 | 0.0058 | 0.932 |
| 94 | 9.68 | 0.0708 | 0.1818 | 0.3581 | 0.0067 | 0.845 |
| 95 | 9.70 | 0.0671 | 0.1730 | 0.3412 | 0.0180 | 0.834 |
| 96 | 9.85 | 0.0692 | 0.1781 | 0.3511 | 0.0258 | 0.780 |
| 97 | 9.92 | 0.0518 | 0.1291 | 0.2534 | 0.0170 | 1.09 |
| 98 | 9.94 | 0.0797 | 0.1950 | 0.3813 | 0.0074 | 0.786 |
| 99 | 10.02 | 0.0628 | 0.1557 | 0.3052 | 0.0057 | 0.986 |
| 100 | 10.13 | 0.0690 | 0.1714 | 0.3358 | 0.0228 | 0.819 |
| 101 | 10.22 | 0.0835 | 0.2034 | 0.3974 | 0.0125 | 0.737 |
| 102 | 10.28 | 0.0534 | 0.1288 | 0.2512 | 0.0211 | 1.06 |
| 103 | 10.37 | 0.0687 | 0.1665 | 0.3251 | 0.0155 | 0.875 |
| 104 | 10.40 | 0.0631 | 0.1544 | 0.3019 | 0.0238 | 0.893 |
| 105 | 10.47 | 0.0744 | 0.1760 | 0.3425 | 0.0231 | 0.799 |
| 106 | 10.54 | 0.0731 | 0.1779 | 0.3476 | 0.0895 | 0.595 |
| 107 | 10.55 | 0.0656 | 0.1578 | 0.3077 | 0.0379 | 0.813 |
| 108 | 10.64 | 0.0621 | 0.1477 | 0.2875 | 0.0099 | 1.01 |
| 109 | 10.76 | 0.0729 | 0.1694 | 0.3286 | 0.0105 | 0.885 |
| 110 | 10.79 | 0.0696 | 0.1651 | 0.3212 | 0.0506 | 0.738 |
| 111 | 10.85 | 0.0588 | 0.1390 | 0.2704 | 0.0217 | 0.990 |
| 112 | 10.90 | 0.0646 | 0.1519 | 0.2953 | 0.0130 | 0.965 |
| 113 | 11.01 | 0.1019 | 0.2338 | 0.4524 | 0.0710 | 0.522 |
| 114 | 11.09 | 0.0425 | 0.0994 | 0.1930 | 0.0125 | 1.42 |
| 115 | 11.15 | 0.0794 | 0.1821 | 0.3524 | 0.0126 | 0.817 |
| 116 | 11.21 | 0.0897 | 0.2046 | 0.3956 | 0.0230 | 0.699 |
| 117 | 11.24 | 0.0780 | 0.1808 | 0.3505 | 0.0343 | 0.740 |
| 118 | 11.46 | 0.0916 | 0.2088 | 0.4034 | 0.1255 | 0.476 |
| 119 | 11.47 | 0.0588 | 0.1338 | 0.2585 | 0.1741 | 0.517 |
| 120 | 11.67 | 0.0981 | 0.2214 | 0.4272 | 0.0180 | 0.665 |
| 121 | 11.70 | 0.1187 | 0.2624 | 0.5048 | 0.0069 | 0.591 |
| 122 | 11.94 | 0.1511 | 0.3287 | 0.6303 | 0.0051 | 0.477 |
| 123 | 12.05 | 0.1333 | 0.2896 | 0.5553 | 0.0000 | 0.549 |
| 124 | 12.13 | 0.1112 | 0.2423 | 0.4646 | 0.0052 | 0.643 |
| 125 | 12.35 | 0.1396 | 0.3121 | 0.6008 | 0.0378 | 0.455 |
| 126 | 12.55 | 0.1124 | 0.2426 | 0.4642 | 0.0305 | 0.583 |
| 127 | 12.73 | 0.1018 | 0.2139 | 0.4077 | 0.0222 | 0.674 |
| 128 | 12.85 | 0.0835 | 0.1765 | 0.3366 | 0.2351 | 0.387 |
| 129 | 13.98 | 0.1830 | 0.3965 | 0.7572 | 0.0020 | 0.399 |
| 130 | 14.32 | 0.1305 | 0.2630 | 0.4964 | 0.0000 | 0.605 |
| 131 | 14.65 | 0.0701 | 0.1322 | 0.2466 | 0.0431 | 0.908 |
| 132 | 14.79 | 0.0531 | 0.1010 | 0.1886 | the rule fails | none |

Over the whole mesh at 300 K, with the branches numbered by frequency and the means weighted by heat capacity:

| Branch | Mean THz | Heat capacity (kJ/(m³ K)) | Mean speed (km/s) | Mean width (THz) | Particle conductivity (mW/(m K)) |
| --- | --- | --- | --- | --- | --- |
| 1 | 1.33 | 16.6 | 1.600 | 0.0933 | 104.4 |
| 2 | 1.56 | 16.6 | 1.498 | 0.0970 | 138.7 |
| 3 | 1.75 | 16.5 | 1.269 | 0.0688 | 59.2 |
| 4 | 1.87 | 16.6 | 1.353 | 0.0864 | 67.5 |
| 5 | 2.00 | 16.6 | 1.331 | 0.0957 | 101.1 |
| 6 | 2.13 | 16.6 | 0.970 | 0.1052 | 22.4 |
| 7 | 2.22 | 16.6 | 0.955 | 0.0932 | 20.9 |
| 8 | 2.32 | 16.6 | 0.829 | 0.0915 | 10.3 |
| 9 | 2.43 | 16.6 | 0.983 | 0.1090 | 12.4 |
| 10 | 2.52 | 16.5 | 0.965 | 0.0970 | 15.5 |
| 11 | 2.62 | 16.5 | 0.955 | 0.1131 | 11.1 |
| 12 | 2.74 | 16.5 | 0.768 | 0.1079 | 8.3 |
| 13 | 2.85 | 16.5 | 0.637 | 0.1136 | 4.9 |
| 14 | 2.95 | 16.5 | 0.545 | 0.0991 | 4.1 |
| 15 | 3.04 | 16.4 | 0.453 | 0.1095 | 2.3 |
| 16 | 3.13 | 16.4 | 0.467 | 0.1156 | 2.6 |
| 17 | 3.21 | 16.4 | 0.428 | 0.1154 | 2.0 |
| 18 | 3.32 | 16.4 | 0.509 | 0.1242 | 2.4 |
| 19 | 3.41 | 16.4 | 0.447 | 0.1286 | 1.9 |
| 20 | 3.50 | 16.3 | 0.500 | 0.1272 | 2.4 |
| 21 | 3.58 | 16.3 | 0.438 | 0.1483 | 1.5 |
| 22 | 3.67 | 16.3 | 0.464 | 0.1596 | 1.6 |
| 23 | 3.75 | 16.3 | 0.462 | 0.1561 | 1.6 |
| 24 | 3.83 | 16.3 | 0.403 | 0.1632 | 1.2 |
| 25 | 3.90 | 16.2 | 0.448 | 0.1568 | 1.4 |
| 26 | 3.99 | 16.2 | 0.500 | 0.1608 | 2.0 |
| 27 | 4.06 | 16.2 | 0.531 | 0.1733 | 2.0 |
| 28 | 4.14 | 16.2 | 0.504 | 0.1911 | 1.7 |
| 29 | 4.23 | 16.1 | 0.453 | 0.1842 | 1.3 |
| 30 | 4.31 | 16.1 | 0.457 | 0.1825 | 1.3 |
| 31 | 4.41 | 16.1 | 0.532 | 0.1961 | 1.7 |
| 32 | 4.49 | 16.1 | 0.483 | 0.1911 | 1.4 |
| 33 | 4.57 | 16.0 | 0.462 | 0.1783 | 1.3 |
| 34 | 4.66 | 16.0 | 0.492 | 0.1788 | 1.6 |
| 35 | 4.75 | 16.0 | 0.471 | 0.1772 | 1.4 |
| 36 | 4.86 | 15.9 | 0.556 | 0.2044 | 1.6 |
| 37 | 4.95 | 15.9 | 0.462 | 0.1898 | 1.2 |
| 38 | 5.05 | 15.9 | 0.474 | 0.1921 | 1.2 |
| 39 | 5.13 | 15.9 | 0.422 | 0.1938 | 0.9 |
| 40 | 5.20 | 15.8 | 0.389 | 0.2113 | 0.8 |
| 41 | 5.28 | 15.8 | 0.407 | 0.2119 | 0.8 |
| 42 | 5.36 | 15.8 | 0.436 | 0.2167 | 1.0 |
| 43 | 5.45 | 15.7 | 0.409 | 0.1954 | 1.0 |
| 44 | 5.53 | 15.7 | 0.452 | 0.2017 | 1.0 |
| 45 | 5.61 | 15.7 | 0.366 | 0.2151 | 0.7 |
| 46 | 5.72 | 15.6 | 0.398 | 0.2190 | 0.8 |
| 47 | 5.83 | 15.6 | 0.453 | 0.2041 | 1.0 |
| 48 | 5.93 | 15.6 | 0.438 | 0.2105 | 0.9 |
| 49 | 6.05 | 15.5 | 0.427 | 0.2001 | 0.9 |
| 50 | 6.14 | 15.5 | 0.451 | 0.1881 | 1.1 |
| 51 | 6.22 | 15.5 | 0.438 | 0.2110 | 1.0 |
| 52 | 6.31 | 15.4 | 0.352 | 0.2152 | 0.5 |
| 53 | 6.47 | 15.3 | 0.440 | 0.2190 | 1.0 |
| 54 | 6.61 | 15.3 | 0.289 | 0.2400 | 0.4 |
| 55 | 6.77 | 15.2 | 0.411 | 0.2308 | 0.7 |
| 56 | 6.87 | 15.2 | 0.396 | 0.2341 | 0.7 |
| 57 | 6.98 | 15.1 | 0.379 | 0.2540 | 0.6 |
| 58 | 7.05 | 15.1 | 0.400 | 0.2570 | 0.6 |
| 59 | 7.15 | 15.1 | 0.280 | 0.2452 | 0.3 |
| 60 | 7.23 | 15.0 | 0.341 | 0.2569 | 0.5 |
| 61 | 7.34 | 15.0 | 0.327 | 0.2498 | 0.4 |
| 62 | 7.42 | 14.9 | 0.259 | 0.2349 | 0.3 |
| 63 | 7.51 | 14.9 | 0.264 | 0.2386 | 0.3 |
| 64 | 7.61 | 14.8 | 0.265 | 0.2383 | 0.3 |
| 65 | 7.67 | 14.8 | 0.255 | 0.2388 | 0.3 |
| 66 | 7.75 | 14.8 | 0.281 | 0.2354 | 0.3 |
| 67 | 7.81 | 14.7 | 0.264 | 0.2364 | 0.3 |
| 68 | 7.88 | 14.7 | 0.282 | 0.2485 | 0.3 |
| 69 | 7.95 | 14.7 | 0.209 | 0.2682 | 0.2 |
| 70 | 8.02 | 14.6 | 0.313 | 0.2490 | 0.4 |
| 71 | 8.09 | 14.6 | 0.246 | 0.2295 | 0.3 |
| 72 | 8.19 | 14.6 | 0.315 | 0.2391 | 0.4 |
| 73 | 8.27 | 14.5 | 0.302 | 0.2277 | 0.4 |
| 74 | 8.38 | 14.5 | 0.335 | 0.2226 | 0.5 |
| 75 | 8.45 | 14.4 | 0.216 | 0.2228 | 0.2 |
| 76 | 8.51 | 14.4 | 0.300 | 0.2194 | 0.4 |
| 77 | 8.57 | 14.4 | 0.252 | 0.2242 | 0.3 |
| 78 | 8.65 | 14.3 | 0.273 | 0.2176 | 0.3 |
| 79 | 8.71 | 14.3 | 0.278 | 0.2198 | 0.3 |
| 80 | 8.76 | 14.3 | 0.259 | 0.2130 | 0.3 |
| 81 | 8.82 | 14.2 | 0.278 | 0.2047 | 0.3 |
| 82 | 8.89 | 14.2 | 0.260 | 0.1978 | 0.3 |
| 83 | 8.95 | 14.2 | 0.245 | 0.2088 | 0.3 |
| 84 | 9.02 | 14.1 | 0.292 | 0.2053 | 0.4 |
| 85 | 9.09 | 14.1 | 0.272 | 0.1962 | 0.4 |
| 86 | 9.15 | 14.1 | 0.274 | 0.1970 | 0.4 |
| 87 | 9.23 | 14.0 | 0.263 | 0.1940 | 0.3 |
| 88 | 9.31 | 14.0 | 0.295 | 0.1901 | 0.4 |
| 89 | 9.38 | 13.9 | 0.284 | 0.1964 | 0.4 |
| 90 | 9.46 | 13.9 | 0.335 | 0.1878 | 0.5 |
| 91 | 9.53 | 13.9 | 0.305 | 0.1902 | 0.4 |
| 92 | 9.59 | 13.8 | 0.297 | 0.1891 | 0.4 |
| 93 | 9.67 | 13.8 | 0.226 | 0.2037 | 0.2 |
| 94 | 9.74 | 13.8 | 0.192 | 0.2040 | 0.2 |
| 95 | 9.79 | 13.7 | 0.238 | 0.1915 | 0.3 |
| 96 | 9.85 | 13.7 | 0.207 | 0.1875 | 0.2 |
| 97 | 9.92 | 13.7 | 0.184 | 0.1948 | 0.2 |
| 98 | 9.97 | 13.6 | 0.222 | 0.2032 | 0.2 |
| 99 | 10.06 | 13.6 | 0.222 | 0.2030 | 0.2 |
| 100 | 10.13 | 13.5 | 0.228 | 0.2050 | 0.2 |
| 101 | 10.20 | 13.5 | 0.263 | 0.2074 | 0.4 |
| 102 | 10.29 | 13.4 | 0.215 | 0.1885 | 0.2 |
| 103 | 10.36 | 13.4 | 0.136 | 0.1967 | 0.1 |
| 104 | 10.42 | 13.4 | 0.184 | 0.1913 | 0.2 |
| 105 | 10.48 | 13.3 | 0.177 | 0.1904 | 0.1 |
| 106 | 10.54 | 13.3 | 0.169 | 0.2176 | 0.1 |
| 107 | 10.60 | 13.3 | 0.185 | 0.1965 | 0.2 |
| 108 | 10.66 | 13.2 | 0.131 | 0.1946 | 0.1 |
| 109 | 10.74 | 13.2 | 0.159 | 0.2023 | 0.1 |
| 110 | 10.80 | 13.2 | 0.190 | 0.1943 | 0.2 |
| 111 | 10.86 | 13.1 | 0.189 | 0.1916 | 0.2 |
| 112 | 10.96 | 13.1 | 0.194 | 0.1982 | 0.2 |
| 113 | 11.02 | 13.0 | 0.185 | 0.2121 | 0.1 |
| 114 | 11.12 | 13.0 | 0.264 | 0.1777 | 0.3 |
| 115 | 11.20 | 12.9 | 0.212 | 0.2064 | 0.2 |
| 116 | 11.29 | 12.9 | 0.185 | 0.2381 | 0.1 |
| 117 | 11.41 | 12.8 | 0.229 | 0.2941 | 0.3 |
| 118 | 11.47 | 12.8 | 0.146 | 0.3121 | 0.1 |
| 119 | 11.53 | 12.7 | 0.195 | 0.2431 | 0.1 |
| 120 | 11.61 | 12.7 | 0.211 | 0.2428 | 0.2 |
| 121 | 11.69 | 12.6 | 0.260 | 0.2572 | 0.2 |
| 122 | 11.79 | 12.6 | 0.335 | 0.2738 | 0.3 |
| 123 | 11.88 | 12.5 | 0.313 | 0.2610 | 0.3 |
| 124 | 12.21 | 12.3 | 0.235 | 0.2901 | 0.1 |
| 125 | 12.35 | 12.2 | 0.241 | 0.3442 | 0.1 |
| 126 | 12.51 | 12.1 | 0.169 | 0.3113 | 0.1 |
| 127 | 12.69 | 12.0 | 0.230 | 0.2475 | 0.2 |
| 128 | 12.88 | 11.9 | 0.247 | 0.3989 | 0.1 |
| 129 | 13.67 | 11.4 | 0.551 | 0.2762 | 0.8 |
| 130 | 13.96 | 11.2 | 0.605 | 0.2414 | 1.1 |
| 131 | 14.63 | 10.8 | 0.038 | 1.0910 | 0.0 |
| 132 | 14.76 | 10.7 | 0.039 | the rule fails | 0.0 |

The heat capacity comes to 1.94 MJ/(m³ K), and the last column to 0.659 W/(m K). The mean mode moves at 0.42 km/s and has a width of 0.21 THz, against a mean spacing between branches of 14.79/132 = 0.11 THz. Weighted by the particle conductivity, the median speed is 2.65 km/s, the median lifetime 4.9 ps and the median mean free path 15 nm.

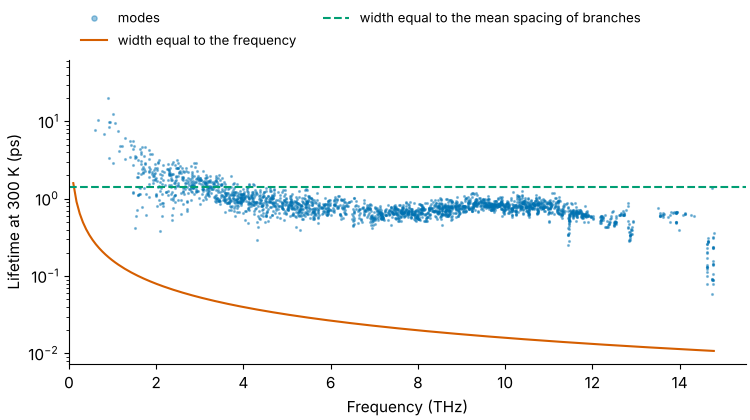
The lifetimes at 300 K of 2,500 modes of S12, picked at random from the mesh's distinct wave vectors. Modes below the dashed line overlap their neighbours, as do some above it where branches crowd. Below the solid line a mode would hardly oscillate, and none of those drawn lies there. The short lifetimes in flat branches from 14.8 THz up are probably artefacts of the rule for isotopes, which fails there.

#### The conductivity

Conductivities are in W/(m K). x, y and z are the Cartesian axes in which the conventional cell's unit vectors are a = (1.000, 0.000, −0.002), b = (0.496, 0.868, −0.004), c = (0.024, 0.015, 1.000).

| T (K) | xx | yy | zz | yz | xz | xy | Mean as particles | Mean between branches | Mean in total | Width ÷ frequency, capped at 100%, mean by heat capacity |
| --- | --- | --- | --- | --- | --- | --- | --- | --- | --- | --- |
| 50 | 7.941 | 7.061 | 5.350 | −0.306 | 0.655 | 0.135 | 6.746 | 0.038 | 6.784 | 0.4% |
| 100 | 3.057 | 2.679 | 1.908 | −0.097 | 0.222 | 0.042 | 2.369 | 0.179 | 2.548 | 1.0% |
| 150 | 2.064 | 1.797 | 1.283 | −0.060 | 0.148 | 0.021 | 1.420 | 0.294 | 1.715 | 1.5% |
| 200 | 1.667 | 1.445 | 1.052 | −0.046 | 0.121 | 0.012 | 1.020 | 0.367 | 1.388 | 2.0% |
| 300 | 1.315 | 1.135 | 0.866 | −0.035 | 0.099 | 0.003 | 0.659 | 0.446 | 1.105 | 3.0% |
| 400 | 1.148 | 0.989 | 0.786 | −0.030 | 0.089 | −0.002 | 0.488 | 0.486 | 0.974 | 4.0% |
| 500 | 1.047 | 0.904 | 0.741 | −0.028 | 0.082 | −0.004 | 0.389 | 0.509 | 0.897 | 4.9% |
| 600 | 0.979 | 0.847 | 0.714 | −0.026 | 0.078 | −0.006 | 0.323 | 0.523 | 0.846 | 5.9% |
| 750 | 0.908 | 0.789 | 0.688 | −0.025 | 0.073 | −0.008 | 0.258 | 0.537 | 0.795 | 7.4% |
| 900 | 0.858 | 0.750 | 0.671 | −0.024 | 0.069 | −0.009 | 0.215 | 0.545 | 0.760 | 8.9% |

At 300 K the principal values are 0.841, 1.14 and 1.34, and the terms between branches give 40% of the mean. From 300 to 600 K the mean goes as T to the power −0.38, where particles with a classical heat capacity would give −1. The value at 50 K hangs on few modes, and is the least sure.

With the heat capacity C, the mean conductivity gives the diffusivity κ/C, which sets how fast a change of temperature spreads, and the effusivity √(κC), which sets how much heat a surface takes up.

| T (K) | κ (W/(m K)) | C (MJ/(m³ K)) | Diffusivity (mm²/s) | Effusivity (W √s/(m² K)) |
| --- | --- | --- | --- | --- |
| 100 | 2.55 | 0.949 | 2.69 | 1550 |
| 300 | 1.10 | 1.94 | 0.571 | 1460 |
| 600 | 0.846 | 2.14 | 0.396 | 1340 |

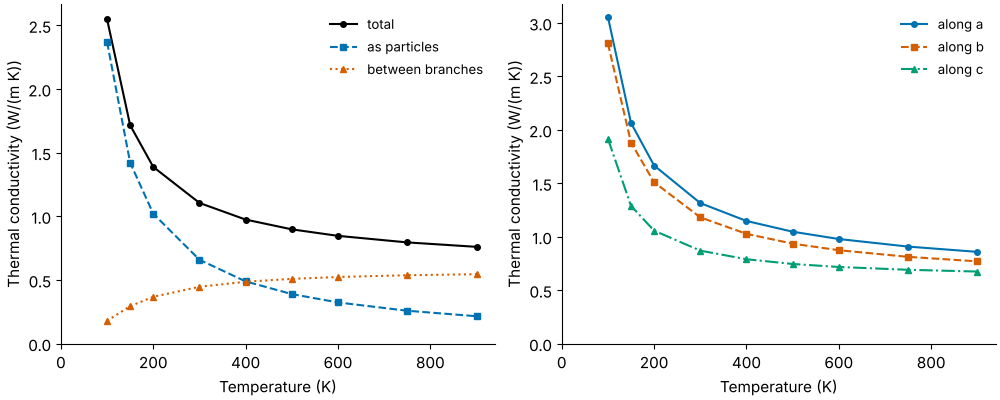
The lattice's thermal conductivity of S12, from the first run (on a mesh, with Lorentzian lines), as the mean over directions with its two parts (left), and in total along the conventional cell's axes (right).

#### Which phonons carry it

| Frequency (THz) | Particle conductivity at 300 K (mW/(m K)) |
| --- | --- |
| 0.00 to 0.74 | 34.8 |
| 0.74 to 1.48 | 351.2 |
| 1.48 to 2.22 | 145.2 |
| 2.22 to 2.96 | 48.2 |
| 2.96 to 3.70 | 18.0 |
| 3.70 to 4.44 | 14.0 |
| 4.44 to 5.18 | 11.2 |
| 5.18 to 5.92 | 7.4 |
| 5.92 to 6.66 | 5.6 |
| 6.66 to 7.40 | 4.1 |
| 7.40 to 8.14 | 2.9 |
| 8.14 to 8.88 | 3.5 |
| 8.88 to 9.62 | 3.9 |
| 9.62 to 10.35 | 2.5 |
| 10.35 to 11.09 | 1.6 |
| 11.09 to 11.83 | 1.7 |
| 11.83 to 12.57 | 0.6 |
| 12.57 to 13.31 | 0.3 |
| 13.31 to 14.05 | 1.4 |
| 14.05 to 14.79 | 0.4 |

| Mean free path up to (nm) | Share of the particle conductivity |
| --- | --- |
| 0.24 | 1.5% |
| 0.48 | 5.4% |
| 0.96 | 10.7% |
| 1.9 | 15.9% |
| 3.9 | 24.6% |
| 7.7 | 34.9% |
| 15 | 50.1% |
| 31 | 75.6% |
| 62 | 85.2% |

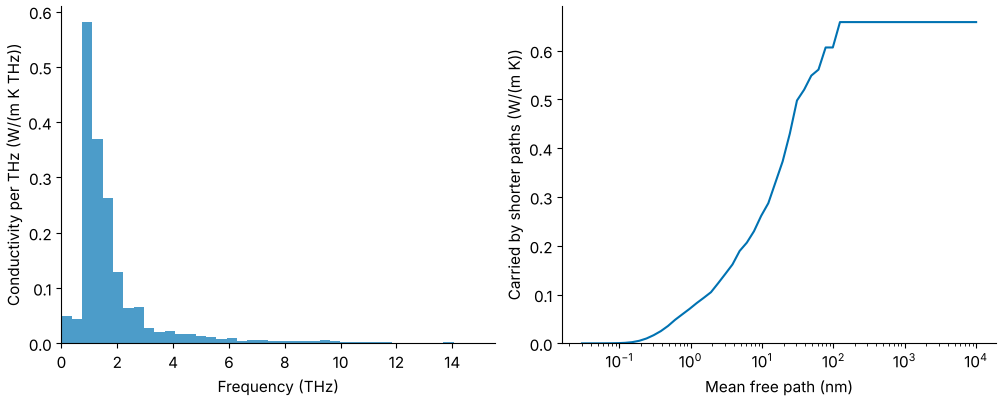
Which phonons of S12 carry the particle part of the conductivity at 300 K, by frequency (left) and accumulated over mean free path (right). Half of it comes from under 1.4 THz, and half from paths shorter than 15 nm.

Walls a distance L apart add a rate of about v/L to each mode. This is the mean conductivity with them, taking the terms between branches as unchanged, beside that of an isotopically pure crystal.

| T (K) | Large crystal | L = 10 nm | L = 30 nm | L = 100 nm | L = 1,000 nm | No isotopes |
| --- | --- | --- | --- | --- | --- | --- |
| 100 | 2.55 | 0.714 | 1.09 | 1.60 | 2.33 | 2.58 |
| 300 | 1.10 | 0.754 | 0.879 | 0.993 | 1.09 | 1.11 |
| 600 | 0.846 | 0.717 | 0.773 | 0.815 | 0.842 | 0.847 |

#### Convergence

At 300 K, as means over directions in W/(m K):

| Run | Wave vectors | Range of the constants (Å) | As particles | Between branches | Total |
| --- | --- | --- | --- | --- | --- |
| Main | 147 | 5.60 | 0.659 | 0.446 | 1.105 |
| Coarser mesh | 25 | 5.60 | 0.461 | 0.444 | 0.905 |
| Coarser mesh and shorter range | 25 | 4.59 | 0.452 | 0.443 | 0.895 |

The runs' differences give an error bar on the mean at 300 K. Where the finer mesh gives more, what a mesh misses is taken to go as its spacing.

| Source | Arithmetic | Change (W/(m K)) |
| --- | --- | --- |
| Mesh, carried on to an endless one | (1.105 − 0.905)/(∛(147/25) − 1) | 0.248 |
| Range of the constants | 0.895 − 0.905 | −0.010 |

The root of the sum of their squares is 0.248 W/(m K).

A finite mesh misses the longest sound waves, and relaxation times treat collisions that keep the crystal momentum as if they resisted the flow. Both tend to make the value too low, and leaving out four-phonon scattering and defects makes it too high.

### The polymorph's values

At 300 K the mean is 1.10 ± 0.25 W/(m K). That bar is the mean's alone, and covers the mesh and the range of the third-order constants, but those constants weren't tested against DFT for S12. It doesn't cover the harmonic supercell's size, four-phonon scattering, the shift of frequencies with temperature or defects, which may matter more.

At 300 K S12 conducts 1.31, 1.18 and 0.870 W/(m K) along its conventional axes a, b and c. Half of its particle part comes from mean free paths under 15 nm, and grains of 30 nm would bring the mean down to 0.879 W/(m K).

Along the cell's longest repeat S12 conducts 0.866 W/(m K) at 300 K on the main mesh, and 0.474 on the coarser one. The main mesh is fine along that line and coarse across it, which can overstate the sound waves that run that way. So that value and the anisotropy aren't converged. In S12 a coarser mesh changes the value at 300 K by −18%, so it isn't converged to better than that. The potential has no spins, so magnetic order, its heat capacity and its coupling to the lattice are left out. For Mg in S12 40% of the rms force isn't harmonic at 600 K, so that element's motion is rough from there. No separate long-range electric term is added to the phonons, so the splitting of longitudinal from transverse optical modes is missing at Γ and rough near it. The values are for a perfect crystal, and assume that the phase survives at each temperature.

## Inelastic neutron scattering of polymorph S12

The phonons here are calculated in the learned interatomic potential that was used for the structure search.

A neutron that creates a phonon loses that phonon's energy, so the scattering at each momentum transfer Q maps the spectrum. For one mode of angular frequency ω and eigenvector e, the strength is |Σ b·exp(−Q·U·Q/2)·(Q·e)/√m|²·(n + 1)·ħ/(2ω). Σ runs over the primitive cell's N atoms, b is the natural element's coherent scattering length in pymatgen's table, U the atom's mean square displacement, m its mass and n the mode's occupation. The dynamical matrix is taken at Q with the atoms' positions in its phases, so e already holds the phase factor through which the atoms interfere. S(Q, E) is the sum of the strengths in an energy bin, averaged over the directions of Q, and divided by N and by the bin's width. Modes under 0.1 THz are left out.

### Polymorph S12

The phonons are the learned potential's, from a supercell of 2332 atoms. In each of 40 shells of Q, 0.25 1/Å thick, 100 vectors were drawn at random. The table gives S(Q, E) in thousandths of fm² per meV and atom, averaged over ranges of Q in 1/Å. Empty rows are skipped. Below the optical modes the scattering comes from few of the vectors, and is the least sure. Warming fills the low modes, but its thermal factor also weakens every one-phonon line, so the warm spectrum can lie under the cold one at high energies.

| Energy (meV) | 20 K, Q 0 to 2 | 20 K, Q 2 to 4 | 20 K, Q 4 to 6 | 20 K, Q 6 to 8 | 20 K, Q 8 to 10 | 300 K, Q 2 to 10 |
| --- | --- | --- | --- | --- | --- | --- |
| 0.0 to 1.6 | 0.1 | 2.1 | 0.8 | 5.3 | 19.9 | 45.7 |
| 1.6 to 3.2 | 0.3 | 2.4 | 7.9 | 11.3 | 22.2 | 54.9 |
| 3.2 to 4.8 | 0.3 | 3.7 | 10.6 | 19.1 | 26.4 | 56.7 |
| 4.8 to 6.4 | 0.7 | 8.8 | 21.5 | 38.1 | 62.0 | 87.5 |
| 6.4 to 8.0 | 1.4 | 17.5 | 43.2 | 74.7 | 107.3 | 136.3 |
| 8.0 to 9.5 | 1.8 | 23.3 | 54.2 | 95.1 | 140.9 | 147.5 |
| 9.5 to 11.1 | 1.6 | 21.6 | 50.3 | 89.1 | 125.7 | 125.1 |
| 11.1 to 12.7 | 1.5 | 19.3 | 44.2 | 78.0 | 117.5 | 99.6 |
| 12.7 to 14.3 | 1.4 | 16.9 | 38.8 | 67.3 | 96.4 | 78.4 |
| 14.3 to 15.9 | 1.3 | 15.3 | 36.7 | 63.7 | 94.2 | 69.2 |
| 15.9 to 17.5 | 1.1 | 12.9 | 30.4 | 53.8 | 81.1 | 55.9 |
| 17.5 to 19.1 | 1.0 | 10.1 | 25.0 | 42.8 | 66.6 | 42.8 |
| 19.1 to 20.7 | 0.8 | 8.2 | 19.6 | 33.1 | 50.3 | 31.6 |
| 20.7 to 22.3 | 1.1 | 9.4 | 22.8 | 40.7 | 58.4 | 34.6 |
| 22.3 to 23.9 | 1.0 | 7.0 | 17.3 | 30.7 | 44.0 | 25.3 |
| 23.9 to 25.4 | 0.8 | 6.2 | 16.2 | 27.8 | 41.4 | 22.4 |
| 25.4 to 27.0 | 0.8 | 5.3 | 12.4 | 24.2 | 35.0 | 18.3 |
| 27.0 to 28.6 | 0.8 | 5.4 | 13.2 | 23.6 | 33.9 | 17.6 |
| 28.6 to 30.2 | 1.0 | 6.6 | 16.7 | 29.3 | 44.7 | 21.6 |
| 30.2 to 31.8 | 0.9 | 5.6 | 14.5 | 27.6 | 39.1 | 19.5 |
| 31.8 to 33.4 | 1.1 | 6.6 | 17.3 | 30.9 | 44.5 | 22.1 |
| 33.4 to 35.0 | 0.7 | 4.1 | 11.4 | 21.4 | 31.4 | 15.0 |
| 35.0 to 36.6 | 1.1 | 5.8 | 15.8 | 27.7 | 40.9 | 19.3 |
| 36.6 to 38.2 | 0.9 | 4.9 | 13.0 | 24.0 | 35.0 | 16.3 |
| 38.2 to 39.8 | 0.8 | 4.0 | 11.1 | 20.3 | 30.1 | 13.6 |
| 39.8 to 41.3 | 0.9 | 4.8 | 13.4 | 24.5 | 35.6 | 15.9 |
| 41.3 to 42.9 | 1.0 | 4.1 | 12.1 | 22.2 | 33.5 | 14.1 |
| 42.9 to 44.5 | 1.0 | 5.2 | 14.2 | 25.2 | 37.9 | 16.2 |
| 44.5 to 46.1 | 0.9 | 3.6 | 10.9 | 20.1 | 29.8 | 12.3 |
| 46.1 to 47.7 | 0.8 | 3.4 | 9.6 | 18.2 | 26.7 | 10.8 |
| 47.7 to 49.3 | 0.6 | 2.7 | 7.8 | 14.4 | 21.6 | 8.9 |
| 49.3 to 50.9 | 0.2 | 1.2 | 3.2 | 5.5 | 9.3 | 3.6 |
| 50.9 to 52.5 | 0.3 | 1.3 | 3.8 | 6.8 | 10.6 | 4.4 |
| 52.5 to 54.1 | 0.3 | 1.3 | 3.8 | 6.9 | 9.3 | 3.7 |
| 55.7 to 57.3 | 0.0 | 0.3 | 0.7 | 1.4 | 2.1 | 1.0 |
| 57.3 to 58.8 | 0.0 | 0.2 | 0.5 | 1.0 | 1.6 | 0.7 |
| 58.8 to 60.4 | 0.0 | 0.0 | 0.1 | 0.1 | 0.2 | 0.1 |
| 60.4 to 62.0 | 0.2 | 0.7 | 2.2 | 3.4 | 6.1 | 2.5 |

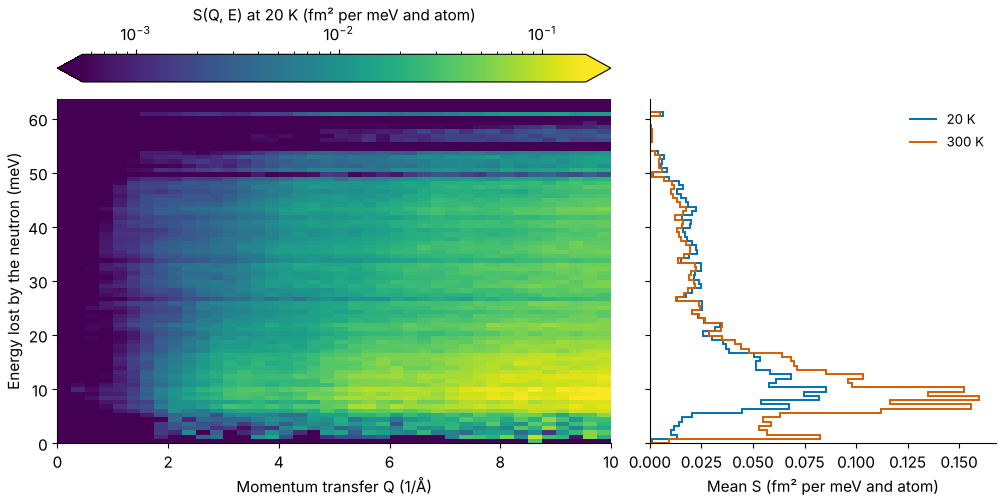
The coherent one-phonon scattering by a powder of S12 at 20 K (left, on a logarithmic scale), and its mean over Q from 2 to 10 1/Å at two temperatures (right). The speckle comes from sampling 100 vectors in each shell of Q.

These are the peaks of the mean spectrum at 20 K. A peak is a bin, 0.80 meV wide, that stands over three combined standard errors above the dip between it and any higher one. The search starts after the first bin that lies wholly above 0.1 THz, and at most the ten highest are listed.

| Energy (meV) | THz | S (fm² per meV and atom) | Standard error of S over ten batches of directions |
| --- | --- | --- | --- |
| 6.8 | 1.63 | 0.0674 | ±0.0020 |
| 8.3 | 2.02 | 0.0821 | ±0.0013 |
| 9.9 | 2.40 | 0.0856 | ±0.0014 |
| 12.3 | 2.98 | 0.0683 | ±0.0009 |
| 21.9 | 5.29 | 0.0340 | ±0.0005 |
| 25.0 | 6.06 | 0.0253 | ±0.0005 |
| 29.0 | 7.02 | 0.0247 | ±0.0004 |
| 33.0 | 7.98 | 0.0249 | ±0.0004 |
| 35.4 | 8.56 | 0.0227 | ±0.0003 |
| 43.3 | 10.48 | 0.0226 | ±0.0003 |

### Limits

As a test, six supercells were drawn from the harmonic phonons' own distribution of displacements, with zero-point motion. This is the rms force that the harmonic constants miss in them, as a share of the whole, at the first of 100, 300 and 600 K where it passes 40%. The test's supercell is smaller than the phonons', and has harmonic constants of its own. A large share need not shift an element's mean frequency much.

| T (K) | All atoms of S12 | Mg | S | V | Se |
| --- | --- | --- | --- | --- | --- |
| 600 | 33% | 40% | 30% | 35% | 36% |

The bars cover the sampling alone. Incoherent scattering, absorption, scattering by several phonons and the modes' widths are left out, as is which Q and E an instrument can reach. For Mg in S12 40% of the rms force isn't harmonic at 600 K, so that element's motion is rough from there. No separate long-range electric term is added to the phonons, so the splitting of longitudinal from transverse optical modes is missing at Γ and rough near it. The potential has no spins, and magnetic scattering is left out.

## Powder patterns and thermal motion of polymorph S12

DFT here is VASP in r²SCAN+rVV10.

The phonons here are calculated in the learned interatomic potential that was used for the structure search.

A powder pattern is how a laboratory would recognise the phase. The lines' places follow from the cell by Bragg's law, λ = 2d sin θ, and their strengths from the structure factor F = Σ f·exp(−2π² g·U·g)·exp(2πi g·r), summed over the atoms. Here g is the reciprocal vector of length 1/d, r an atom's place, U its tensor of mean square displacements, and f its scattering strength. For X-rays f starts at the atomic number and falls with sin θ/λ, and for neutrons it's a fixed length, which doesn't grow with the atomic number. Both come from standard tables for neutral, natural atoms. The wavelength is set to λ = 1.5406 Å (copper Kα₁) throughout.

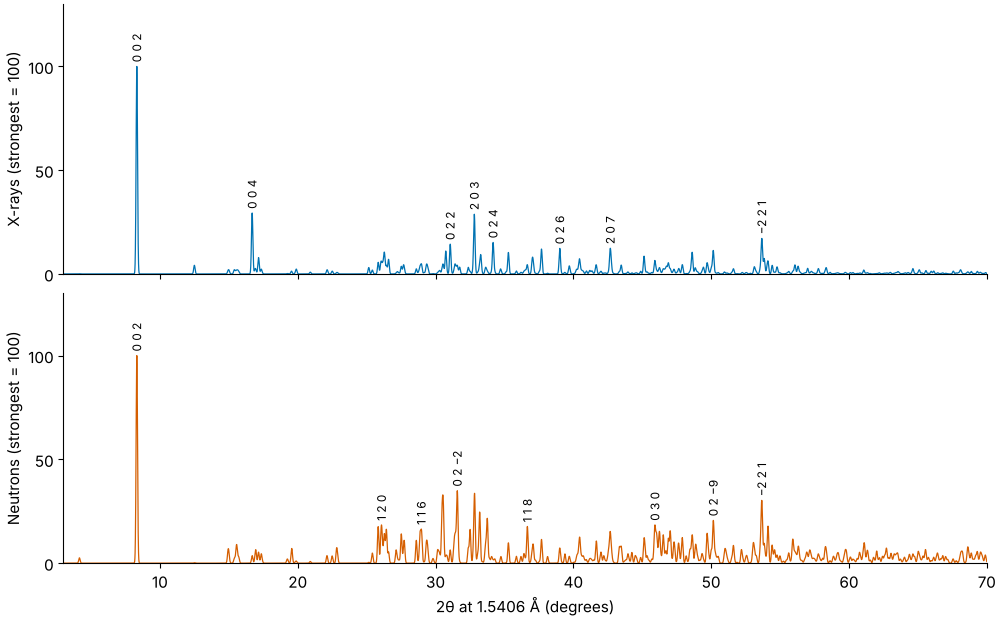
The calculated powder pattern of S12, for X-rays (top) and neutrons (bottom). Lines are given a full width of 0.12°, and some strong peaks are labelled, in the conventional cell of S12, by the reflection that adds the most at their top.

### Polymorph S12

DFT's static cell, in P1, has a = 6.778, b = 6.805 and c = 21.180 Å, with α = 88.0°, β = 89.0° and γ = 60.3°. The thermal strain comes from the learned potential's phonons in twelve strained cells. To first order it is the elastic compliance times Σ E·γ/V, where E is a mode's energy with its zero-point part, γ its Grüneisen tensor and V the volume. At 300 K that gives 0.41%, 0.35% and 0.28% along a, b and c. The cell then has a = 6.805, b = 6.828 and c = 21.239 Å, with α = 87.9°, β = 88.9° and γ = 60.2°, which is 1.0% larger in volume. The fractional coordinates are left as DFT's.

#### Thermal motion

An atom of mass m has U = Σ E·e·e*/(m·ω²), averaged over the mesh's wave vectors and summed over the branches, where E is a mode's energy with its zero-point part and e the atom's part of its eigenvector. These come from the learned potential's harmonic phonons, on a mesh of 12×12×4. A finite mesh misses a little of the longest waves' motion. At 300 K the distinct sites have the following, in Å², with B = 8π²U for the mean.

| Element and Wyckoff letter | x | y | z | Least U | Middle | Greatest | Mean U | B |
| --- | --- | --- | --- | --- | --- | --- | --- | --- |
| Mg a | 0.1581 | 0.3594 | 0.1812 | 0.0105 | 0.0123 | 0.0151 | 0.0126 | 1.00 |
| Mg a | 0.5630 | 0.4472 | 0.2687 | 0.0083 | 0.0183 | 0.0360 | 0.0209 | 1.65 |
| Mg a | 0.9542 | 0.7076 | 0.3168 | 0.0116 | 0.0124 | 0.0140 | 0.0127 | 1.00 |
| Mg a | 0.2264 | 0.0960 | 0.3550 | 0.0084 | 0.0123 | 0.0309 | 0.0172 | 1.36 |
| Mg a | 0.9236 | 0.9620 | 0.1458 | 0.0093 | 0.0128 | 0.0238 | 0.0153 | 1.21 |
| Mg a | 0.9144 | 0.2824 | 0.6952 | 0.0097 | 0.0144 | 0.0205 | 0.0148 | 1.17 |
| Mg a | 0.1627 | 0.6596 | 0.7899 | 0.0100 | 0.0129 | 0.0248 | 0.0159 | 1.25 |
| Mg a | 0.4195 | 0.0429 | 0.8437 | 0.0083 | 0.0185 | 0.0248 | 0.0172 | 1.36 |
| Mg a | 0.7387 | 0.4314 | 0.8507 | 0.0088 | 0.0137 | 0.0164 | 0.0130 | 1.02 |
| Mg a | 0.5556 | 0.9021 | 0.6840 | 0.0098 | 0.0142 | 0.0185 | 0.0142 | 1.12 |
| S a | 0.3649 | 0.6530 | 0.4562 | 0.0058 | 0.0065 | 0.0076 | 0.0066 | 0.52 |
| S a | 0.8652 | 0.1567 | 0.4428 | 0.0069 | 0.0075 | 0.0084 | 0.0076 | 0.60 |
| S a | 0.8775 | 0.6497 | 0.4351 | 0.0063 | 0.0073 | 0.0081 | 0.0072 | 0.57 |
| S a | 0.2601 | 0.8774 | 0.0627 | 0.0070 | 0.0078 | 0.0089 | 0.0079 | 0.62 |
| S a | 0.7726 | 0.3829 | 0.0436 | 0.0057 | 0.0066 | 0.0075 | 0.0066 | 0.52 |
| S a | 0.7590 | 0.8808 | 0.0515 | 0.0068 | 0.0078 | 0.0091 | 0.0079 | 0.62 |
| S a | 0.3135 | 0.6987 | 0.3579 | 0.0076 | 0.0103 | 0.0105 | 0.0094 | 0.75 |
| S a | 0.8078 | 0.3679 | 0.1424 | 0.0079 | 0.0099 | 0.0117 | 0.0098 | 0.78 |
| S a | 0.1894 | 0.6802 | 0.2190 | 0.0087 | 0.0109 | 0.0135 | 0.0110 | 0.87 |
| S a | 0.9474 | 0.3667 | 0.2832 | 0.0084 | 0.0088 | 0.0141 | 0.0104 | 0.82 |
| S a | 0.3628 | 0.1506 | 0.4534 | 0.0063 | 0.0069 | 0.0089 | 0.0074 | 0.58 |
| S a | 0.2583 | 0.3911 | 0.0626 | 0.0066 | 0.0079 | 0.0081 | 0.0075 | 0.59 |
| S a | 0.5836 | 0.0739 | 0.2999 | 0.0106 | 0.0123 | 0.0186 | 0.0138 | 1.09 |
| S a | 0.5962 | 0.2299 | 0.9367 | 0.0065 | 0.0069 | 0.0080 | 0.0072 | 0.56 |
| S a | 0.1068 | 0.7289 | 0.9122 | 0.0067 | 0.0074 | 0.0080 | 0.0074 | 0.58 |
| S a | 0.0870 | 0.2391 | 0.9208 | 0.0065 | 0.0074 | 0.0102 | 0.0080 | 0.64 |
| S a | 0.0318 | 0.3087 | 0.5854 | 0.0066 | 0.0075 | 0.0084 | 0.0075 | 0.59 |
| S a | 0.5274 | 0.8050 | 0.5735 | 0.0067 | 0.0072 | 0.0082 | 0.0074 | 0.58 |
| S a | 0.5397 | 0.3046 | 0.5604 | 0.0061 | 0.0062 | 0.0075 | 0.0066 | 0.52 |
| S a | 0.2254 | 0.9704 | 0.7548 | 0.0090 | 0.0106 | 0.0175 | 0.0124 | 0.98 |
| S a | 0.5211 | 0.3036 | 0.7936 | 0.0076 | 0.0106 | 0.0165 | 0.0116 | 0.91 |
| S a | 0.5936 | 0.7376 | 0.9274 | 0.0067 | 0.0068 | 0.0083 | 0.0073 | 0.58 |
| S a | 0.0285 | 0.7983 | 0.5828 | 0.0070 | 0.0075 | 0.0095 | 0.0080 | 0.63 |
| S a | 0.8416 | 0.6148 | 0.7590 | 0.0083 | 0.0095 | 0.0178 | 0.0119 | 0.94 |
| V a | 0.3929 | 0.5769 | 0.9914 | 0.0052 | 0.0064 | 0.0093 | 0.0069 | 0.55 |
| V a | 0.9670 | 0.5667 | 0.9877 | 0.0054 | 0.0061 | 0.0089 | 0.0068 | 0.54 |
| V a | 0.3914 | 0.0790 | 0.9952 | 0.0069 | 0.0079 | 0.0141 | 0.0096 | 0.76 |
| V a | 0.7413 | 0.4803 | 0.5092 | 0.0051 | 0.0058 | 0.0081 | 0.0063 | 0.50 |
| V a | 0.1534 | 0.0042 | 0.5161 | 0.0066 | 0.0077 | 0.0081 | 0.0075 | 0.59 |
| V a | 0.7321 | 0.9433 | 0.5087 | 0.0065 | 0.0072 | 0.0083 | 0.0074 | 0.58 |
| V a | 0.1616 | 0.4944 | 0.5121 | 0.0052 | 0.0060 | 0.0072 | 0.0061 | 0.48 |
| V a | 0.9638 | 0.0155 | 0.9879 | 0.0062 | 0.0070 | 0.0090 | 0.0074 | 0.58 |
| Se a | 0.5310 | 0.3003 | 0.6701 | 0.0087 | 0.0106 | 0.0116 | 0.0103 | 0.81 |
| Se a | 0.5474 | 0.9832 | 0.2005 | 0.0117 | 0.0119 | 0.0196 | 0.0144 | 1.14 |

| T (K) | Mean U of Mg | Mean U of S | Mean U of V | Mean U of Se |
| --- | --- | --- | --- | --- |
| 0 | 0.0040 | 0.0025 | 0.0019 | 0.0022 |
| 100 | 0.0064 | 0.0038 | 0.0030 | 0.0045 |
| 200 | 0.0107 | 0.0061 | 0.0050 | 0.0084 |
| 300 | 0.0154 | 0.0087 | 0.0073 | 0.0124 |
| 400 | 0.0202 | 0.0113 | 0.0095 | 0.0164 |
| 600 | 0.0299 | 0.0168 | 0.0141 | 0.0245 |
| 900 | 0.0447 | 0.0250 | 0.0211 | 0.0366 |

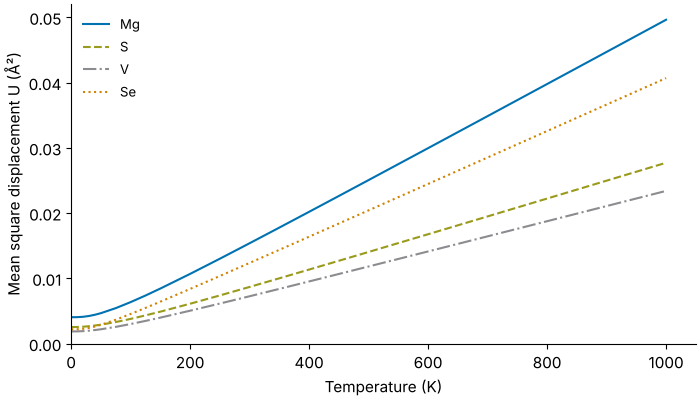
The harmonic mean square displacement along one direction in S12, averaged over directions and over each element's atoms. What remains at 0 K is zero-point motion.

#### The strongest X-ray line, worked through

For 0 0 2, d = 10.6122 Å, so 2θ = 8.33° and sin θ/λ = 0.0471 per Å. Each element's sum is over its atoms in the calculated cell of 44, and holds their phases and thermal factors.

| Element | f (electrons) | Sum, real part | Imaginary part |
| --- | --- | --- | --- |
| Mg | 11.56 | −5.788 | −1.199 |
| S | 15.54 | 4.879 | −1.236 |
| V | 22.29 | 7.915 | 0.104 |
| Se | 33.36 | −1.347 | 1.423 |

Adding f times each sum gives |F| = 141.4 electrons. The line's strength is |F|² times the number of equivalent reflections, 2, times the Lorentz and polarisation factor (1 + cos²2θ)/(sin²θ·cos θ) = 376.6. Neutrons have the same form without the factor 1 + cos²2θ.

#### Lines

From 2θ = 3.1° to 70°, 389 distinct reflections reach 1% of the strongest for X-rays or for neutrons. These are the 150 strongest. Reflections that overlap are listed apart.

| h k l | d (Å) | 2θ (°) | Equivalents | X-ray F (electrons) | X-ray strength (strongest = 100) | Neutron F (fm) | Neutron strength (strongest = 100) |
| --- | --- | --- | --- | --- | --- | --- | --- |
| 0 0 2 | 10.6122 | 8.33 | 2 | 141.4 | 100.0 | 31.0 | 100.0 |
| 0 0 3 | 7.0748 | 12.50 | 2 | 43.6 | 4.2 | 2.2 | 0.2 |
| 0 1 0 | 5.9247 | 14.94 | 2 | 26.3 | 1.1 | 11.0 | 4.0 |
| 1 0 −1 | 5.6891 | 15.56 | 2 | 13.3 | 0.2 | 15.6 | 7.3 |
| 0 0 4 | 5.3061 | 16.69 | 2 | 155.1 | 29.4 | 11.7 | 3.6 |
| 1 1 2 | 5.2244 | 16.96 | 2 | 36.0 | 1.5 | 15.0 | 5.7 |
| 1 0 2 | 5.1649 | 17.15 | 2 | 76.0 | 6.7 | 13.7 | 4.7 |
| 0 1 −2 | 5.1061 | 17.35 | 2 | 44.6 | 2.2 | 13.4 | 4.3 |
| 1 0 −3 | 4.5314 | 19.57 | 2 | 8.0 | 0.1 | 16.7 | 5.3 |
| 0 1 4 | 4.0150 | 22.12 | 2 | 45.0 | 1.4 | 15.4 | 3.6 |
| 0 1 −4 | 3.8931 | 22.82 | 2 | 28.1 | 0.5 | 21.6 | 6.6 |
| 0 0 6 | 3.5374 | 25.15 | 2 | 77.0 | 3.1 | 5.8 | 0.4 |
| 0 1 5 | 3.5025 | 25.41 | 2 | 57.7 | 1.7 | 18.8 | 4.1 |
| 1 0 −5 | 3.4449 | 25.84 | 2 | 106.1 | 5.6 | 37.7 | 16.0 |
| 1 −1 0 | 3.4201 | 26.03 | 2 | 97.8 | 4.6 | 28.1 | 8.7 |
| 1 2 0 | 3.4119 | 26.10 | 2 | 71.1 | 2.4 | 34.2 | 12.9 |
| 1 2 1 | 3.3881 | 26.28 | 2 | 112.5 | 6.0 | 28.3 | 8.7 |
| −1 1 1 | 3.3856 | 26.30 | 2 | 85.9 | 3.5 | 19.5 | 4.1 |
| 2 1 1 | 3.3695 | 26.43 | 2 | 64.1 | 1.9 | 36.8 | 14.6 |
| 1 2 −1 | 3.3495 | 26.59 | 2 | 109.1 | 5.5 | 21.5 | 4.9 |
| 1 2 2 | 3.2833 | 27.14 | 2 | 27.9 | 0.3 | 24.5 | 6.1 |
| 1 −1 2 | 3.2391 | 27.52 | 2 | 91.9 | 3.6 | 37.6 | 14.0 |
| 2 1 −2 | 3.2215 | 27.67 | 2 | 90.4 | 3.5 | 18.8 | 3.5 |
| 1 2 −2 | 3.2141 | 27.73 | 2 | 64.4 | 1.8 | 30.7 | 9.3 |
| 1 2 3 | 3.1181 | 28.60 | 2 | 78.7 | 2.5 | 34.5 | 11.0 |
| 2 1 3 | 3.0896 | 28.87 | 2 | 91.1 | 3.2 | 38.1 | 13.2 |
| 0 1 6 | 3.0796 | 28.97 | 2 | 85.8 | 2.8 | 26.7 | 6.5 |
| 1 1 6 | 3.0772 | 28.99 | 2 | 66.1 | 1.7 | 30.8 | 8.5 |
| 2 1 −3 | 3.0429 | 29.33 | 2 | 91.6 | 3.2 | 29.1 | 7.5 |
| 1 0 6 | 3.0368 | 29.39 | 2 | 75.2 | 2.1 | 22.1 | 4.3 |
| 0 2 0 | 2.9624 | 30.14 | 2 | 38.2 | 0.5 | 25.7 | 5.5 |
| 2 0 0 | 2.9538 | 30.23 | 2 | 46.7 | 0.8 | 20.7 | 3.6 |
| 2 2 1 | 2.9317 | 30.47 | 2 | 62.8 | 1.4 | 48.8 | 19.6 |
| 2 0 −1 | 2.9250 | 30.54 | 2 | 24.9 | 0.2 | 36.4 | 10.8 |
| 0 2 −1 | 2.9215 | 30.57 | 2 | 76.8 | 2.0 | 44.2 | 15.9 |
| 2 2 −1 | 2.9060 | 30.74 | 2 | 179.5 | 11.0 | 19.5 | 3.1 |
| 0 2 2 | 2.8765 | 31.07 | 2 | 207.5 | 14.3 | 28.4 | 6.4 |
| 1 −1 4 | 2.8526 | 31.33 | 2 | 51.1 | 0.9 | 30.9 | 7.4 |
| 2 0 2 | 2.8467 | 31.40 | 2 | 88.7 | 2.6 | 21.3 | 3.5 |
| 2 0 −2 | 2.8446 | 31.42 | 2 | 66.9 | 1.5 | 28.6 | 6.3 |
| 2 1 −4 | 2.8389 | 31.49 | 2 | 77.7 | 2.0 | 30.9 | 7.4 |
| 0 2 −2 | 2.8306 | 31.58 | 2 | 107.7 | 3.7 | 65.6 | 33.0 |
| 2 2 −2 | 2.8160 | 31.75 | 2 | 100.8 | 3.2 | 7.4 | 0.4 |
| 0 2 3 | 2.7632 | 32.37 | 2 | 101.8 | 3.2 | 30.9 | 7.0 |
| 2 2 3 | 2.7520 | 32.51 | 2 | 63.4 | 1.2 | 47.0 | 16.1 |
| 2 0 3 | 2.7272 | 32.81 | 2 | 301.5 | 26.9 | 50.3 | 18.1 |
| 2 0 −3 | 2.7244 | 32.85 | 2 | 77.1 | 1.8 | 48.9 | 17.0 |
| 1 2 5 | 2.7081 | 33.05 | 2 | 43.2 | 0.5 | 21.4 | 3.2 |
| 1 0 −7 | 2.6959 | 33.20 | 2 | 108.4 | 3.4 | 58.4 | 23.8 |
| 2 2 −3 | 2.6896 | 33.29 | 2 | 168.2 | 8.1 | 2.6 | 0.0 |
| 0 1 −7 | 2.6658 | 33.59 | 2 | 55.2 | 0.9 | 21.1 | 3.0 |
| 1 1 −7 | 2.6614 | 33.65 | 2 | 97.2 | 2.6 | 31.8 | 6.9 |
| 0 0 8 | 2.6530 | 33.76 | 2 | 66.1 | 1.2 | 55.4 | 20.8 |
| 2 1 −5 | 2.6298 | 34.06 | 2 | 55.3 | 0.8 | 21.4 | 3.1 |
| 0 2 4 | 2.6214 | 34.18 | 2 | 235.6 | 15.0 | 14.1 | 1.3 |
| 2 2 −4 | 2.5415 | 35.29 | 2 | 202.4 | 10.4 | 39.6 | 9.8 |
| 1 2 6 | 2.5019 | 35.86 | 2 | 76.2 | 1.4 | 23.4 | 3.3 |
| −1 1 6 | 2.4800 | 36.19 | 2 | 51.4 | 0.6 | 22.6 | 3.0 |
| 0 2 5 | 2.4655 | 36.41 | 2 | 71.5 | 1.2 | 27.6 | 4.5 |
| 0 1 8 | 2.4499 | 36.65 | 2 | 101.4 | 2.4 | 23.7 | 3.3 |
| 1 1 8 | 2.4490 | 36.67 | 2 | 94.6 | 2.1 | 49.9 | 14.5 |
| 2 1 −6 | 2.4286 | 36.99 | 2 | 54.4 | 0.7 | 24.5 | 3.4 |
| 2 0 5 | 2.4262 | 37.02 | 2 | 159.5 | 5.8 | 6.4 | 0.2 |
| 2 0 −5 | 2.4229 | 37.07 | 2 | 45.7 | 0.5 | 29.4 | 4.9 |
| 1 0 8 | 2.4215 | 37.10 | 2 | 124.7 | 3.5 | 25.6 | 3.7 |
| 2 2 −5 | 2.3848 | 37.69 | 2 | 233.7 | 11.9 | 45.4 | 11.4 |
| 0 0 9 | 2.3583 | 38.13 | 2 | 39.7 | 0.3 | 24.2 | 3.2 |
| 0 2 6 | 2.3067 | 39.02 | 2 | 237.5 | 11.4 | 35.0 | 6.4 |
| 2 1 7 | 2.2858 | 39.39 | 2 | 56.2 | 0.6 | 29.4 | 4.4 |
| 2 0 6 | 2.2689 | 39.69 | 2 | 128.2 | 3.2 | 23.3 | 2.7 |
| 2 2 −6 | 2.2290 | 40.44 | 2 | 135.7 | 3.4 | 17.4 | 1.5 |
| −2 1 1 | 2.2273 | 40.47 | 2 | 61.6 | 0.7 | 29.9 | 4.3 |
| 1 1 −9 | 2.1655 | 41.67 | 2 | 129.2 | 2.9 | 45.2 | 9.4 |
| 0 0 10 | 2.1224 | 42.56 | 2 | 60.1 | 0.6 | 32.0 | 4.6 |
| 2 0 7 | 2.1173 | 42.67 | 2 | 246.5 | 10.1 | 53.7 | 12.8 |
| 2 0 −7 | 2.1143 | 42.73 | 2 | 139.1 | 3.2 | 18.0 | 1.4 |
| 0 2 −7 | 2.0868 | 43.32 | 2 | 66.1 | 0.7 | 29.2 | 3.7 |
| 2 3 4 | 2.0837 | 43.39 | 2 | 43.7 | 0.3 | 30.9 | 4.1 |
| 2 2 −7 | 2.0799 | 43.48 | 2 | 148.0 | 3.5 | 27.7 | 3.3 |
| 1 −1 8 | 2.0791 | 43.49 | 2 | 48.3 | 0.4 | 27.0 | 3.1 |
| 1 2 −8 | 2.0582 | 43.96 | 2 | 78.4 | 1.0 | 32.2 | 4.4 |
| 3 1 −4 | 2.0451 | 44.25 | 2 | 57.7 | 0.5 | 32.0 | 4.2 |
| 0 2 8 | 2.0075 | 45.13 | 2 | 235.4 | 8.1 | 45.8 | 8.4 |
| 2 3 5 | 2.0050 | 45.19 | 2 | 48.8 | 0.3 | 30.2 | 3.7 |
| 2 0 8 | 1.9752 | 45.91 | 2 | 164.8 | 3.8 | 39.7 | 6.2 |
| 0 3 0 | 1.9749 | 45.91 | 2 | 121.0 | 2.1 | 45.4 | 8.0 |
| 3 0 0 | 1.9692 | 46.06 | 2 | 79.9 | 0.9 | 48.6 | 9.2 |
| 3 3 0 | 1.9645 | 46.17 | 2 | 82.9 | 1.0 | 32.6 | 4.1 |
| 3 3 1 | 1.9620 | 46.23 | 2 | 59.8 | 0.5 | 32.5 | 4.1 |
| 0 3 −1 | 1.9608 | 46.26 | 2 | 87.2 | 1.1 | 30.2 | 3.5 |
| 3 3 −1 | 1.9504 | 46.53 | 2 | 115.2 | 1.8 | 51.8 | 10.2 |
| 3 3 2 | 1.9430 | 46.71 | 2 | 110.6 | 1.7 | 36.3 | 5.0 |
| 3 0 2 | 1.9367 | 46.87 | 2 | 107.3 | 1.5 | 38.1 | 5.5 |
| 3 0 −2 | 1.9357 | 46.90 | 2 | 167.9 | 3.8 | 41.3 | 6.4 |
| 0 3 −2 | 1.9308 | 47.02 | 2 | 132.7 | 2.3 | 59.9 | 13.4 |
| 3 3 −2 | 1.9206 | 47.29 | 2 | 70.2 | 0.6 | 32.4 | 3.9 |
| 2 3 6 | 1.9186 | 47.34 | 2 | 81.6 | 0.9 | 38.4 | 5.5 |
| 3 3 3 | 1.9089 | 47.60 | 2 | 44.5 | 0.3 | 29.9 | 3.3 |
| 1 2 −9 | 1.9076 | 47.63 | 2 | 105.7 | 1.4 | 36.2 | 4.8 |
| 3 2 6 | 1.9059 | 47.68 | 2 | 100.0 | 1.3 | 30.2 | 3.3 |
| 3 0 3 | 1.8978 | 47.89 | 2 | 124.2 | 2.0 | 34.4 | 4.3 |
| 3 1 6 | 1.8971 | 47.91 | 2 | 104.2 | 1.4 | 39.5 | 5.7 |
| 0 3 −3 | 1.8871 | 48.18 | 2 | 41.4 | 0.2 | 31.2 | 3.5 |
| 3 3 −3 | 1.8773 | 48.45 | 2 | 89.5 | 1.0 | 39.8 | 5.6 |
| 2 2 9 | 1.8710 | 48.63 | 2 | 262.8 | 8.5 | 49.4 | 8.6 |
| 0 3 4 | 1.8699 | 48.65 | 2 | 86.5 | 0.9 | 34.8 | 4.3 |
| 3 2 −6 | 1.8635 | 48.83 | 2 | 144.0 | 2.5 | 32.6 | 3.7 |
| 3 3 4 | 1.8620 | 48.87 | 2 | 49.9 | 0.3 | 33.0 | 3.8 |
| 1 3 −6 | 1.8604 | 48.92 | 2 | 76.6 | 0.7 | 32.9 | 3.8 |
| 1 0 −11 | 1.8334 | 49.69 | 2 | 170.0 | 3.4 | 52.3 | 9.3 |
| 2 3 7 | 1.8288 | 49.82 | 2 | 92.3 | 1.0 | 31.5 | 3.4 |
| 3 3 −4 | 1.8232 | 49.98 | 2 | 102.0 | 1.2 | 31.3 | 3.3 |
| −1 2 7 | 1.8217 | 50.03 | 2 | 133.3 | 2.1 | 31.8 | 3.4 |
| 0 2 −9 | 1.8177 | 50.15 | 2 | 276.9 | 8.8 | 59.2 | 11.8 |
| 2 1 10 | 1.8167 | 50.18 | 2 | 89.1 | 0.9 | 34.0 | 3.9 |
| 2 2 −9 | 1.8129 | 50.29 | 2 | 41.6 | 0.2 | 34.7 | 4.0 |
| 1 −1 10 | 1.7898 | 50.99 | 2 | 66.3 | 0.5 | 36.1 | 4.3 |
| 3 0 5 | 1.7873 | 51.06 | 2 | 3.5 | 0.0 | 35.3 | 4.1 |
| 1 3 −7 | 1.7697 | 51.60 | 2 | 111.2 | 1.3 | 40.1 | 5.1 |
| 0 2 10 | 1.7512 | 52.19 | 2 | 34.4 | 0.1 | 43.4 | 5.9 |
| 2 0 10 | 1.7248 | 53.05 | 2 | 50.2 | 0.3 | 49.7 | 7.6 |
| 2 0 −10 | 1.7224 | 53.13 | 2 | 178.6 | 3.2 | 39.5 | 4.8 |
| 1 1 12 | 1.7093 | 53.57 | 2 | 67.9 | 0.5 | 32.3 | 3.1 |
| −2 2 1 | 1.7068 | 53.65 | 2 | 286.3 | 8.1 | 73.6 | 16.3 |
| 2 4 0 | 1.7059 | 53.69 | 2 | 228.2 | 5.1 | 43.4 | 5.6 |
| 2 4 1 | 1.7054 | 53.70 | 2 | 221.6 | 4.8 | 56.3 | 9.5 |
| 4 2 0 | 1.7010 | 53.85 | 2 | 228.7 | 5.1 | 45.4 | 6.2 |
| 4 2 −1 | 1.6930 | 54.13 | 2 | 145.4 | 2.0 | 43.1 | 5.5 |
| 4 2 2 | 1.6847 | 54.42 | 2 | 167.2 | 2.7 | 37.7 | 4.2 |
| −1 2 9 | 1.6430 | 55.92 | 2 | 102.3 | 0.9 | 58.2 | 9.5 |
| 2 2 11 | 1.6387 | 56.08 | 2 | 213.6 | 4.1 | 35.5 | 3.5 |
| 0 0 13 | 1.6326 | 56.30 | 2 | 191.5 | 3.2 | 34.6 | 3.3 |
| 2 0 11 | 1.6165 | 56.92 | 2 | 24.9 | 0.1 | 39.5 | 4.3 |
| 3 0 −8 | 1.5801 | 58.35 | 2 | 170.0 | 2.4 | 38.6 | 3.9 |
| 1 2 −12 | 1.5473 | 59.71 | 2 | 74.1 | 0.4 | 37.7 | 3.6 |
| 4 2 6 | 1.5448 | 59.82 | 2 | 33.9 | 0.1 | 38.1 | 3.7 |
| 1 −2 10 | 1.5233 | 60.75 | 2 | 60.3 | 0.3 | 42.6 | 4.5 |
| 2 4 −6 | 1.5151 | 61.12 | 2 | 48.1 | 0.2 | 53.9 | 7.1 |
| 2 2 −12 | 1.4953 | 62.01 | 2 | 50.1 | 0.2 | 45.8 | 5.0 |
| 2 1 13 | 1.4832 | 62.58 | 2 | 67.9 | 0.3 | 35.7 | 3.0 |
| 0 4 1 | 1.4808 | 62.69 | 2 | 40.1 | 0.1 | 38.9 | 3.6 |
| 1 1 14 | 1.4798 | 62.74 | 2 | 50.2 | 0.2 | 37.9 | 3.4 |
| 4 0 2 | 1.4631 | 63.54 | 2 | 64.7 | 0.3 | 37.7 | 3.3 |
| 0 4 −3 | 1.4408 | 64.64 | 2 | 192.7 | 2.4 | 41.8 | 3.9 |
| 4 4 −3 | 1.4332 | 65.02 | 2 | 53.1 | 0.2 | 38.1 | 3.3 |
| 2 −2 8 | 1.4263 | 65.38 | 2 | 31.4 | 0.1 | 37.7 | 3.2 |
| 4 0 4 | 1.4233 | 65.53 | 2 | 29.4 | 0.1 | 39.7 | 3.5 |
| 4 4 5 | 1.4061 | 66.44 | 2 | 92.1 | 0.5 | 37.0 | 3.0 |
| 2 −2 9 | 1.3733 | 68.24 | 2 | 45.9 | 0.1 | 42.4 | 3.8 |
| 4 0 −6 | 1.3622 | 68.87 | 2 | 142.4 | 1.2 | 44.8 | 4.2 |

### Limits

As a test, six supercells were drawn from the harmonic phonons' own distribution of displacements, with zero-point motion. This is the rms force that the harmonic constants miss in them, as a share of the whole, at the first of 100, 300 and 600 K where it passes 40%. The test's supercell is smaller than the phonons', and has harmonic constants of its own. A large share need not shift an element's mean frequency much.

| T (K) | All atoms of S12 | Mg | S | V | Se |
| --- | --- | --- | --- | --- | --- |
| 600 | 33% | 40% | 30% | 35% | 36% |

Texture, absorption, anomalous scattering and diffuse scattering are left out. The neutron pattern is the nuclei's alone, with no magnetic lines. For Mg in S12 40% of the rms force isn't harmonic at 600 K, so that element's motion is rough from there. No separate long-range electric term is added to the phonons, so the splitting of longitudinal from transverse optical modes is missing at Γ and rough near it.

## Local structure and the atoms' vibrations of polymorph S12

The phonons here are calculated in the learned interatomic potential that was used for the structure search.

Total scattering and X-ray absorption fine structure see distances between atoms, blurred by vibration. Neighbours tend to move together, so the blur is less than their separate motions would give. For two atoms joined by the unit vector d, the mean square relative displacement is σ² = d·U₁·d + d·U₂·d − 2⟨(d·u₁)(d·u₂)⟩, where U is an atom's own mean square displacement and the last term is summed over all the phonons with their phases.

### Polymorph S12

The phonons are the learned potential's, from a supercell of 2332 atoms and a mesh of 12×12×4 wave vectors. Distances are those of its static structure, with no thermal expansion.

#### Near contacts

Each row is a set of contacts that symmetry makes equal, in the first shell of its two elements. Two elements are listed if their shortest distance is within 1.25 times the larger of their nearest-neighbour distances. A shell ends at the widest gap in their distances that begins within 1.35 times the shortest. σ² is in Å². The last column is the share of the two atoms' separate motion at 300 K that their moving together removes.

| Pair | Length (Å) | In the primitive cell | σ² at 20 K | σ² at 100 K | σ² at 200 K | σ² at 300 K | σ² at 450 K | σ² at 600 K | Correlation |
| --- | --- | --- | --- | --- | --- | --- | --- | --- | --- |
| Mg–S | 2.373 | 1 | 0.0031 | 0.0032 | 0.0037 | 0.0045 | 0.0060 | 0.0076 | 75% |
| Mg–S | 2.377 | 1 | 0.0032 | 0.0033 | 0.0038 | 0.0046 | 0.0062 | 0.0079 | 74% |
| Mg–S | 2.408 | 1 | 0.0034 | 0.0036 | 0.0042 | 0.0053 | 0.0072 | 0.0093 | 72% |
| Mg–S | 2.411 | 1 | 0.0035 | 0.0036 | 0.0043 | 0.0053 | 0.0072 | 0.0093 | 72% |
| Mg–S | 2.421 | 1 | 0.0035 | 0.0036 | 0.0043 | 0.0054 | 0.0074 | 0.0095 | 74% |
| Mg–S | 2.424 | 1 | 0.0037 | 0.0039 | 0.0047 | 0.0059 | 0.0082 | 0.0105 | 81% |
| Mg–S | 2.425 | 1 | 0.0035 | 0.0036 | 0.0044 | 0.0055 | 0.0075 | 0.0097 | 66% |
| Mg–S | 2.425 | 1 | 0.0036 | 0.0037 | 0.0044 | 0.0055 | 0.0075 | 0.0097 | 75% |
| Mg–S | 2.428 | 1 | 0.0036 | 0.0038 | 0.0047 | 0.0060 | 0.0083 | 0.0107 | 73% |
| Mg–S | 2.431 | 1 | 0.0036 | 0.0037 | 0.0045 | 0.0056 | 0.0077 | 0.0099 | 73% |
| Mg–S | 2.436 | 1 | 0.0036 | 0.0037 | 0.0045 | 0.0057 | 0.0078 | 0.0101 | 70% |
| Mg–S | 2.445 | 1 | 0.0036 | 0.0037 | 0.0044 | 0.0056 | 0.0076 | 0.0098 | 76% |
| Mg–S | 2.447 | 1 | 0.0036 | 0.0037 | 0.0044 | 0.0055 | 0.0075 | 0.0097 | 75% |
| Mg–S | 2.449 | 1 | 0.0039 | 0.0040 | 0.0049 | 0.0063 | 0.0087 | 0.0113 | 77% |
| Mg–S | 2.453 | 1 | 0.0039 | 0.0040 | 0.0050 | 0.0064 | 0.0088 | 0.0113 | 76% |
| Mg–S | 2.454 | 1 | 0.0040 | 0.0043 | 0.0055 | 0.0072 | 0.0100 | 0.0130 | 64% |
| Mg–S | 2.466 | 1 | 0.0038 | 0.0041 | 0.0051 | 0.0066 | 0.0092 | 0.0119 | 64% |
| Mg–S | 2.483 | 1 | 0.0038 | 0.0040 | 0.0049 | 0.0063 | 0.0087 | 0.0112 | 70% |
| Mg–S | 2.487 | 1 | 0.0043 | 0.0046 | 0.0059 | 0.0077 | 0.0107 | 0.0139 | 74% |
| Mg–S | 2.488 | 1 | 0.0040 | 0.0042 | 0.0053 | 0.0069 | 0.0097 | 0.0125 | 62% |
| Mg–S | 2.489 | 1 | 0.0039 | 0.0040 | 0.0050 | 0.0064 | 0.0089 | 0.0114 | 72% |
| Mg–S | 2.498 | 1 | 0.0043 | 0.0046 | 0.0060 | 0.0079 | 0.0110 | 0.0143 | 81% |
| Mg–S | 2.498 | 1 | 0.0041 | 0.0045 | 0.0059 | 0.0078 | 0.0109 | 0.0142 | 55% |
| Mg–S | 2.506 | 1 | 0.0045 | 0.0049 | 0.0064 | 0.0085 | 0.0120 | 0.0157 | 69% |
| Mg–S | 2.511 | 1 | 0.0043 | 0.0045 | 0.0059 | 0.0077 | 0.0108 | 0.0140 | 63% |
| Mg–S | 2.521 | 1 | 0.0041 | 0.0044 | 0.0057 | 0.0074 | 0.0103 | 0.0134 | 55% |
| Mg–S | 2.522 | 1 | 0.0045 | 0.0047 | 0.0061 | 0.0080 | 0.0113 | 0.0147 | 64% |
| Mg–S | 2.541 | 1 | 0.0048 | 0.0053 | 0.0072 | 0.0096 | 0.0137 | 0.0179 | 69% |
| Mg–S | 2.547 | 1 | 0.0048 | 0.0057 | 0.0081 | 0.0111 | 0.0158 | 0.0207 | 52% |
| Mg–S | 2.551 | 1 | 0.0046 | 0.0050 | 0.0066 | 0.0088 | 0.0124 | 0.0161 | 59% |
| Mg–S | 2.552 | 1 | 0.0048 | 0.0053 | 0.0071 | 0.0095 | 0.0135 | 0.0177 | 61% |
| Mg–S | 2.554 | 1 | 0.0044 | 0.0048 | 0.0063 | 0.0083 | 0.0117 | 0.0153 | 63% |
| Mg–S | 2.555 | 1 | 0.0050 | 0.0061 | 0.0090 | 0.0124 | 0.0178 | 0.0234 | 61% |
| Mg–S | 2.570 | 1 | 0.0053 | 0.0063 | 0.0092 | 0.0126 | 0.0181 | 0.0238 | 59% |
| Mg–S | 2.595 | 1 | 0.0057 | 0.0067 | 0.0098 | 0.0136 | 0.0197 | 0.0259 | 70% |
| Mg–S | 2.615 | 1 | 0.0048 | 0.0055 | 0.0077 | 0.0104 | 0.0148 | 0.0194 | 44% |
| Mg–S | 2.615 | 1 | 0.0056 | 0.0070 | 0.0107 | 0.0149 | 0.0215 | 0.0283 | 31% |
| Mg–S | 2.647 | 1 | 0.0064 | 0.0083 | 0.0131 | 0.0185 | 0.0270 | 0.0356 | 38% |
| Mg–S | 2.648 | 1 | 0.0051 | 0.0059 | 0.0086 | 0.0118 | 0.0169 | 0.0222 | 37% |
| Mg–S | 2.753 | 1 | 0.0071 | 0.0101 | 0.0165 | 0.0236 | 0.0346 | 0.0458 | 22% |
| Mg–S | 2.812 | 1 | 0.0085 | 0.0136 | 0.0234 | 0.0340 | 0.0502 | 0.0665 | 11% |
| Mg–S | 2.929 | 1 | 0.0077 | 0.0121 | 0.0205 | 0.0297 | 0.0437 | 0.0579 | −2% |
| Mg–S | 2.932 | 1 | 0.0083 | 0.0133 | 0.0229 | 0.0332 | 0.0490 | 0.0650 | −4% |
| Mg–Se | 2.579 | 1 | 0.0033 | 0.0035 | 0.0046 | 0.0061 | 0.0086 | 0.0112 | 75% |
| Mg–Se | 2.613 | 1 | 0.0036 | 0.0039 | 0.0052 | 0.0070 | 0.0099 | 0.0129 | 74% |
| Mg–Se | 2.616 | 1 | 0.0036 | 0.0039 | 0.0052 | 0.0070 | 0.0100 | 0.0130 | 70% |
| Mg–Se | 2.711 | 1 | 0.0049 | 0.0058 | 0.0087 | 0.0122 | 0.0177 | 0.0233 | 68% |
| S–S | 2.087 | 1 | 0.0022 | 0.0022 | 0.0024 | 0.0028 | 0.0035 | 0.0044 | 82% |
| S–S | 2.088 | 1 | 0.0022 | 0.0022 | 0.0024 | 0.0028 | 0.0035 | 0.0044 | 81% |
| V–S | 2.293 | 1 | 0.0025 | 0.0026 | 0.0031 | 0.0040 | 0.0054 | 0.0070 | 71% |
| V–S | 2.304 | 1 | 0.0023 | 0.0023 | 0.0027 | 0.0033 | 0.0045 | 0.0057 | 73% |
| V–S | 2.304 | 1 | 0.0024 | 0.0025 | 0.0030 | 0.0037 | 0.0050 | 0.0065 | 75% |
| V–S | 2.306 | 1 | 0.0023 | 0.0023 | 0.0027 | 0.0033 | 0.0044 | 0.0056 | 75% |
| V–S | 2.308 | 1 | 0.0025 | 0.0026 | 0.0031 | 0.0039 | 0.0053 | 0.0068 | 74% |
| V–S | 2.310 | 1 | 0.0024 | 0.0025 | 0.0029 | 0.0036 | 0.0049 | 0.0063 | 73% |
| V–S | 2.312 | 1 | 0.0024 | 0.0025 | 0.0029 | 0.0036 | 0.0049 | 0.0063 | 73% |
| V–S | 2.314 | 1 | 0.0024 | 0.0024 | 0.0028 | 0.0035 | 0.0048 | 0.0061 | 72% |
| V–S | 2.318 | 1 | 0.0023 | 0.0024 | 0.0028 | 0.0035 | 0.0046 | 0.0059 | 73% |
| V–S | 2.325 | 1 | 0.0025 | 0.0026 | 0.0032 | 0.0041 | 0.0056 | 0.0072 | 72% |
| V–S | 2.327 | 1 | 0.0025 | 0.0026 | 0.0031 | 0.0039 | 0.0054 | 0.0069 | 72% |
| V–S | 2.330 | 1 | 0.0024 | 0.0024 | 0.0029 | 0.0036 | 0.0048 | 0.0062 | 72% |
| V–S | 2.333 | 1 | 0.0026 | 0.0028 | 0.0034 | 0.0044 | 0.0060 | 0.0078 | 71% |
| V–S | 2.334 | 1 | 0.0024 | 0.0025 | 0.0029 | 0.0036 | 0.0049 | 0.0062 | 71% |
| V–S | 2.344 | 1 | 0.0027 | 0.0029 | 0.0037 | 0.0048 | 0.0067 | 0.0087 | 68% |
| V–S | 2.356 | 1 | 0.0026 | 0.0027 | 0.0033 | 0.0042 | 0.0058 | 0.0075 | 74% |
| V–S | 2.360 | 1 | 0.0029 | 0.0033 | 0.0045 | 0.0060 | 0.0085 | 0.0111 | 68% |
| V–S | 2.363 | 1 | 0.0027 | 0.0029 | 0.0036 | 0.0046 | 0.0064 | 0.0083 | 72% |
| V–S | 2.372 | 1 | 0.0027 | 0.0028 | 0.0035 | 0.0044 | 0.0061 | 0.0079 | 74% |
| V–S | 2.381 | 1 | 0.0027 | 0.0029 | 0.0035 | 0.0046 | 0.0063 | 0.0081 | 70% |
| V–S | 2.382 | 1 | 0.0027 | 0.0029 | 0.0036 | 0.0047 | 0.0065 | 0.0084 | 68% |
| V–S | 2.384 | 1 | 0.0027 | 0.0028 | 0.0034 | 0.0044 | 0.0060 | 0.0078 | 69% |
| V–S | 2.385 | 1 | 0.0028 | 0.0029 | 0.0037 | 0.0048 | 0.0066 | 0.0085 | 68% |
| V–S | 2.387 | 1 | 0.0028 | 0.0029 | 0.0036 | 0.0046 | 0.0063 | 0.0082 | 71% |
| V–S | 2.397 | 1 | 0.0030 | 0.0033 | 0.0043 | 0.0056 | 0.0079 | 0.0103 | 66% |
| V–S | 2.398 | 1 | 0.0028 | 0.0030 | 0.0037 | 0.0048 | 0.0067 | 0.0087 | 68% |
| V–S | 2.400 | 1 | 0.0030 | 0.0032 | 0.0041 | 0.0054 | 0.0075 | 0.0098 | 67% |
| V–S | 2.423 | 1 | 0.0028 | 0.0029 | 0.0037 | 0.0047 | 0.0066 | 0.0085 | 65% |
| V–S | 2.423 | 1 | 0.0029 | 0.0031 | 0.0040 | 0.0052 | 0.0073 | 0.0095 | 64% |
| V–S | 2.424 | 1 | 0.0030 | 0.0033 | 0.0043 | 0.0056 | 0.0079 | 0.0103 | 67% |
| V–S | 2.434 | 1 | 0.0031 | 0.0033 | 0.0043 | 0.0057 | 0.0081 | 0.0105 | 63% |
| V–S | 2.434 | 1 | 0.0027 | 0.0028 | 0.0035 | 0.0045 | 0.0063 | 0.0081 | 70% |
| V–S | 2.444 | 1 | 0.0029 | 0.0032 | 0.0041 | 0.0053 | 0.0075 | 0.0097 | 68% |
| V–S | 2.446 | 1 | 0.0026 | 0.0028 | 0.0034 | 0.0043 | 0.0060 | 0.0077 | 63% |
| V–S | 2.460 | 1 | 0.0029 | 0.0032 | 0.0042 | 0.0055 | 0.0078 | 0.0101 | 66% |
| V–S | 2.460 | 1 | 0.0026 | 0.0027 | 0.0034 | 0.0043 | 0.0060 | 0.0077 | 63% |
| V–S | 2.461 | 1 | 0.0027 | 0.0028 | 0.0035 | 0.0045 | 0.0063 | 0.0081 | 62% |
| V–S | 2.481 | 1 | 0.0032 | 0.0035 | 0.0046 | 0.0061 | 0.0086 | 0.0113 | 65% |
| V–S | 2.482 | 1 | 0.0033 | 0.0038 | 0.0053 | 0.0072 | 0.0103 | 0.0135 | 63% |
| V–S | 2.485 | 1 | 0.0029 | 0.0031 | 0.0040 | 0.0053 | 0.0073 | 0.0095 | 61% |
| V–S | 2.491 | 1 | 0.0029 | 0.0031 | 0.0040 | 0.0052 | 0.0073 | 0.0095 | 65% |
| V–S | 2.498 | 1 | 0.0028 | 0.0030 | 0.0038 | 0.0050 | 0.0070 | 0.0090 | 60% |
| V–S | 2.502 | 1 | 0.0029 | 0.0031 | 0.0039 | 0.0052 | 0.0072 | 0.0093 | 61% |
| V–S | 2.507 | 1 | 0.0028 | 0.0030 | 0.0038 | 0.0050 | 0.0069 | 0.0090 | 56% |
| V–S | 2.514 | 1 | 0.0028 | 0.0029 | 0.0037 | 0.0049 | 0.0068 | 0.0087 | 56% |
| V–S | 2.518 | 1 | 0.0031 | 0.0034 | 0.0045 | 0.0060 | 0.0084 | 0.0110 | 59% |
| V–S | 2.521 | 1 | 0.0031 | 0.0034 | 0.0044 | 0.0059 | 0.0083 | 0.0108 | 57% |
| V–S | 2.542 | 1 | 0.0031 | 0.0033 | 0.0044 | 0.0058 | 0.0082 | 0.0106 | 54% |
| Se–S | 2.263 | 1 | 0.0020 | 0.0020 | 0.0022 | 0.0027 | 0.0036 | 0.0046 | 89% |
| Se–S | 2.268 | 1 | 0.0023 | 0.0026 | 0.0035 | 0.0046 | 0.0064 | 0.0083 | 73% |
| Se–S | 2.679 | 1 | 0.0035 | 0.0044 | 0.0067 | 0.0094 | 0.0137 | 0.0180 | 49% |
| V–V | 2.676 | 1 | 0.0024 | 0.0027 | 0.0036 | 0.0048 | 0.0068 | 0.0089 | 53% |
| V–V | 2.688 | 1 | 0.0026 | 0.0029 | 0.0040 | 0.0054 | 0.0077 | 0.0101 | 51% |
| V–V | 2.801 | 1 | 0.0033 | 0.0042 | 0.0066 | 0.0092 | 0.0134 | 0.0177 | 32% |
| V–V | 2.840 | 1 | 0.0038 | 0.0050 | 0.0081 | 0.0115 | 0.0169 | 0.0223 | 23% |
| V–V | 2.869 | 1 | 0.0033 | 0.0041 | 0.0064 | 0.0090 | 0.0130 | 0.0172 | 35% |
| V–V | 2.903 | 1 | 0.0037 | 0.0050 | 0.0080 | 0.0114 | 0.0166 | 0.0220 | 25% |
| V–V | 3.016 | 1 | 0.0052 | 0.0089 | 0.0158 | 0.0230 | 0.0341 | 0.0453 | −8% |
| V–V | 3.052 | 1 | 0.0033 | 0.0040 | 0.0060 | 0.0084 | 0.0122 | 0.0160 | 40% |
| V–V | 3.062 | 1 | 0.0033 | 0.0041 | 0.0063 | 0.0088 | 0.0128 | 0.0168 | 38% |
| V–V | 3.066 | 1 | 0.0036 | 0.0047 | 0.0073 | 0.0104 | 0.0152 | 0.0200 | 33% |
| V–V | 3.148 | 1 | 0.0041 | 0.0056 | 0.0092 | 0.0131 | 0.0193 | 0.0255 | 17% |
| V–V | 3.168 | 1 | 0.0048 | 0.0076 | 0.0132 | 0.0192 | 0.0284 | 0.0377 | 9% |

Where a shell is narrow, a measurement sees its thermal σ² and the static variance of its lengths added together. By kind, and split at any gap of over 0.2 Å, these are:

| Pair | Contacts in the primitive cell | Mean length (Å) | Static variance (Å²) | Thermal σ² at 20 K (Å²) | At 300 K | Range of lengths (Å) | Range of σ² at 300 K |
| --- | --- | --- | --- | --- | --- | --- | --- |
| Mg–S | 43 | 2.528 | 0.0162 | 0.0046 | 0.0101 | 2.373 to 2.932 | 0.0045 to 0.0340 |
| Mg–Se | 4 | 2.630 | 0.0024 | 0.0038 | 0.0081 | 2.579 to 2.711 | 0.0061 to 0.0122 |
| S–S | 2 | 2.088 | 0.0000 | 0.0022 | 0.0028 | 2.087 to 2.088 | 0.0028 to 0.0028 |
| V–S | 48 | 2.402 | 0.0053 | 0.0027 | 0.0047 | 2.293 to 2.542 | 0.0033 to 0.0072 |
| Se–S from 2.26 Å | 2 | 2.265 | 0.0000 | 0.0021 | 0.0037 | 2.263 to 2.268 | 0.0027 to 0.0046 |
| Se–S from 2.68 Å | 1 | 2.679 | 0.0000 | 0.0035 | 0.0094 | 2.679 to 2.679 | 0.0094 to 0.0094 |
| V–V | 12 | 2.941 | 0.0261 | 0.0036 | 0.0112 | 2.676 to 3.168 | 0.0048 to 0.0230 |

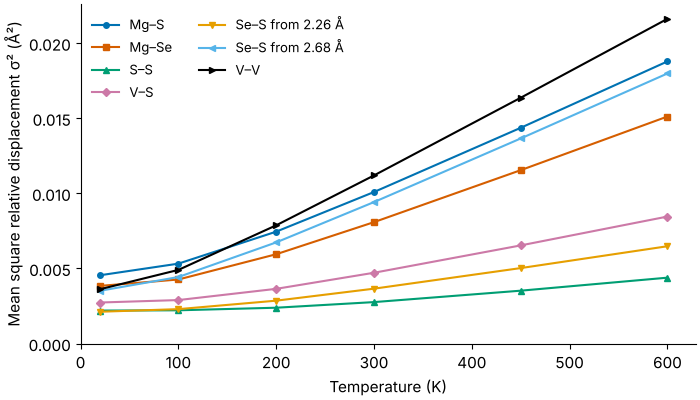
The mean σ² of each kind of near contact in S12. A stiff bond has a small value that rises slowly.

#### Pair distribution

Every pair within 13.5 Å adds a Gaussian of variance σ² at its distance. With ρᵢⱼ(r) the pairs of two elements per Å and per atom, each counted from both of its atoms, ρ the atoms per Å³ and w an element's weight, G(r) = Σ wᵢ·wⱼ·ρᵢⱼ(r)/(⟨w⟩²·r) − 4πr·ρ. Here ρ = 1/18.713. For X-rays w is taken as the atomic number, and for neutrons it is the natural element's scattering length in pymatgen's table. That length is negative for V, whose pairs with the other elements give negative peaks. At 300 K, in 1/Å²:

| r (Å) | X-rays | neutrons |
| --- | --- | --- |
| 1.20 | −0.81 | −0.81 |
| 1.30 | −0.87 | −0.87 |
| 1.40 | −0.94 | −0.94 |
| 1.50 | −1.01 | −1.01 |
| 1.60 | −1.07 | −1.07 |
| 1.70 | −1.14 | −1.14 |
| 1.80 | −1.21 | −1.21 |
| 1.90 | −1.28 | −1.28 |
| 2.00 | −1.27 | −1.27 |
| 2.10 | −1.11 | −1.12 |
| 2.20 | −0.65 | −1.09 |
| 2.30 | 2.63 | −0.41 |
| 2.40 | 4.00 | 1.72 |
| 2.50 | 2.77 | 2.76 |
| 2.60 | 0.52 | 1.82 |
| 2.70 | −0.52 | 0.10 |
| 2.80 | −1.02 | −1.07 |
| 2.90 | −1.09 | −1.42 |
| 3.00 | −0.98 | −1.42 |
| 3.10 | −0.79 | −1.18 |
| 3.20 | −0.37 | −0.38 |
| 3.30 | 0.54 | 0.97 |
| 3.40 | 0.67 | 1.44 |
| 3.50 | −0.01 | 0.89 |
| 3.60 | 0.03 | 0.80 |
| 3.70 | 0.73 | 1.14 |
| 3.80 | 1.38 | 1.41 |
| 3.90 | 1.49 | 1.42 |
| 4.00 | 0.94 | 1.19 |
| 4.10 | 0.09 | 0.91 |
| 4.20 | −0.17 | 0.73 |
| 4.30 | −0.15 | 0.52 |
| 4.40 | −0.30 | 0.12 |
| 4.50 | −0.68 | −0.40 |
| 4.60 | −1.02 | −0.66 |
| 4.70 | −0.89 | −0.49 |
| 4.80 | −0.71 | −0.65 |
| 4.90 | −0.52 | −1.19 |
| 5.00 | −0.28 | −1.48 |
| 5.10 | −0.30 | −1.46 |
| 5.20 | −0.68 | −1.41 |
| 5.30 | −0.85 | −1.48 |
| 5.40 | −0.42 | −1.44 |
| 5.50 | 0.27 | −1.01 |
| 5.60 | 0.89 | −0.09 |
| 5.70 | 1.46 | 1.14 |
| 5.80 | 1.66 | 1.75 |
| 5.90 | 1.14 | 1.35 |
| 6.00 | 0.35 | 0.74 |
| 6.10 | −0.35 | 0.27 |
| 6.20 | −0.90 | −0.16 |
| 6.30 | −1.22 | −0.46 |
| 6.40 | −1.25 | −0.31 |
| 6.50 | −0.52 | 0.74 |
| 6.60 | 1.15 | 2.27 |
| 6.70 | 1.84 | 2.57 |
| 6.80 | 0.66 | 1.21 |
| 6.90 | −0.27 | −0.20 |
| 7.00 | −0.41 | −0.84 |
| 7.10 | −0.31 | −0.97 |
| 7.20 | −0.04 | −0.88 |
| 7.30 | 0.21 | −0.73 |
| 7.40 | 0.19 | −0.78 |
| 7.50 | −0.03 | −0.81 |
| 7.60 | −0.24 | −0.64 |
| 7.70 | −0.53 | −0.59 |
| 7.80 | −0.73 | −0.54 |
| 7.90 | −0.69 | −0.19 |
| 8.00 | −0.48 | 0.26 |

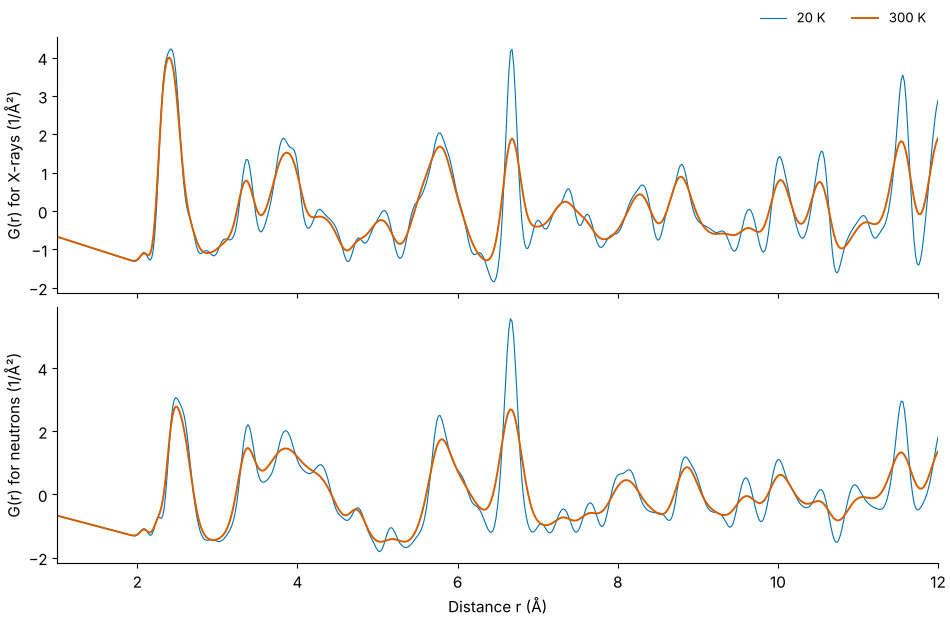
The reduced pair distribution function of S12 at 20 and 300 K, weighted for X-rays and for neutrons. The peaks' widths come from harmonic vibration alone, with no instrument's blur.

#### Kinetic energies and isotopes

An atom's kinetic energy K is half of its share of every mode's energy, and its mean force constant is its mass times its mean square angular frequency. K exceeds the classical 3kT/2 by an amount that, when hot, goes as the force constant over the mass, so among one element's sites the stiffest draws the heavy isotopes most. Modes too soft to count elsewhere are given their classical energy here. For a nominal isotope one unit heavier than the element's mean mass m, whether or not it has one, ln β = (K/kT − 3/2)/(m + 1), to first order in the mass. For the first site below at 300 K that is (43.701/25.852 − 1.5)/(24.30 + 1) = 7.53×10⁻³. Between two phases at equilibrium the difference of their 1000 ln β is the vibrational part of the fractionation, per thousand. In the heaviest elements the nucleus's size matters more.

| Element | Atoms | Nearest neighbour (Å) | K at 20 K (meV) | K at 300 K | K at 600 K | Force constant (N/m) | 1000 ln β at 300 K | At 600 K |
| --- | --- | --- | --- | --- | --- | --- | --- | --- |
| Mg | 1 | 2.453 | 22.813 | 43.701 | 80.082 | 98 | 7.53 | 1.93 |
| Mg | 1 | 2.373 | 21.233 | 43.631 | 80.068 | 98 | 7.42 | 1.92 |
| Mg | 1 | 2.449 | 22.279 | 43.542 | 80.000 | 95 | 7.28 | 1.87 |
| Mg | 1 | 2.377 | 22.225 | 43.927 | 80.220 | 104 | 7.87 | 2.04 |
| Mg | 1 | 2.408 | 21.881 | 43.553 | 80.015 | 96 | 7.30 | 1.88 |
| Mg | 1 | 2.431 | 21.413 | 43.256 | 79.853 | 89 | 6.85 | 1.76 |
| Mg | 1 | 2.421 | 21.575 | 43.600 | 80.043 | 97 | 7.37 | 1.90 |
| Mg | 1 | 2.425 | 19.931 | 42.801 | 79.620 | 80 | 6.15 | 1.58 |
| Mg | 1 | 2.411 | 21.691 | 43.376 | 79.920 | 92 | 7.03 | 1.81 |
| Mg | 1 | 2.487 | 21.029 | 43.025 | 79.729 | 84 | 6.49 | 1.66 |
| S | 1 | 2.088 | 28.568 | 46.302 | 81.474 | 202 | 8.80 | 2.29 |
| S | 1 | 2.308 | 24.855 | 44.453 | 80.476 | 150 | 6.64 | 1.71 |
| S | 1 | 2.304 | 26.487 | 45.338 | 80.956 | 175 | 7.68 | 1.99 |
| S | 1 | 2.304 | 25.100 | 44.588 | 80.547 | 154 | 6.80 | 1.75 |
| S | 1 | 2.087 | 28.623 | 46.357 | 81.507 | 204 | 8.87 | 2.31 |
| S | 1 | 2.356 | 26.200 | 45.076 | 80.804 | 167 | 7.37 | 1.90 |
| S | 1 | 2.088 | 24.626 | 44.807 | 80.690 | 162 | 7.05 | 1.83 |
| S | 1 | 2.087 | 23.576 | 44.395 | 80.476 | 151 | 6.57 | 1.71 |
| S | 1 | 2.408 | 22.048 | 43.570 | 80.022 | 127 | 5.61 | 1.44 |
| S | 1 | 2.373 | 22.760 | 43.919 | 80.209 | 136 | 6.02 | 1.55 |
| S | 1 | 2.384 | 26.163 | 45.058 | 80.796 | 166 | 7.35 | 1.90 |
| S | 1 | 2.310 | 26.447 | 45.305 | 80.934 | 174 | 7.64 | 1.98 |
| S | 1 | 2.263 | 23.174 | 44.150 | 80.325 | 142 | 6.29 | 1.62 |
| S | 1 | 2.344 | 25.655 | 44.740 | 80.624 | 157 | 6.98 | 1.79 |
| S | 1 | 2.306 | 26.454 | 45.315 | 80.941 | 174 | 7.65 | 1.98 |
| S | 1 | 2.382 | 25.167 | 44.544 | 80.521 | 152 | 6.75 | 1.73 |
| S | 1 | 2.318 | 26.532 | 45.379 | 80.977 | 176 | 7.72 | 2.00 |
| S | 1 | 2.398 | 25.010 | 44.458 | 80.475 | 150 | 6.65 | 1.71 |
| S | 1 | 2.268 | 29.066 | 46.313 | 81.457 | 201 | 8.82 | 2.28 |
| S | 1 | 2.421 | 21.305 | 43.292 | 79.874 | 119 | 5.28 | 1.36 |
| S | 1 | 2.411 | 22.121 | 43.643 | 80.060 | 129 | 5.69 | 1.46 |
| S | 1 | 2.454 | 25.020 | 44.414 | 80.451 | 148 | 6.59 | 1.69 |
| S | 1 | 2.293 | 24.215 | 44.212 | 80.351 | 143 | 6.36 | 1.63 |
| S | 1 | 2.436 | 20.580 | 42.911 | 79.672 | 108 | 4.84 | 1.24 |
| V | 1 | 2.312 | 22.989 | 43.988 | 80.243 | 219 | 3.88 | 1.00 |
| V | 1 | 2.306 | 24.004 | 44.418 | 80.471 | 238 | 4.20 | 1.09 |
| V | 1 | 2.344 | 18.915 | 42.552 | 79.495 | 158 | 2.81 | 0.72 |
| V | 1 | 2.304 | 24.087 | 44.439 | 80.482 | 239 | 4.22 | 1.09 |
| V | 1 | 2.308 | 21.534 | 43.476 | 79.978 | 198 | 3.50 | 0.90 |
| V | 1 | 2.293 | 21.368 | 43.391 | 79.934 | 194 | 3.44 | 0.89 |
| V | 1 | 2.314 | 24.654 | 44.636 | 80.585 | 248 | 4.36 | 1.13 |
| V | 1 | 2.304 | 22.177 | 43.725 | 80.108 | 208 | 3.68 | 0.95 |
| Se | 1 | 2.268 | 13.088 | 40.662 | 78.514 | 121 | 0.91 | 0.23 |
| Se | 1 | 2.263 | 12.064 | 40.635 | 78.508 | 120 | 0.90 | 0.23 |

### Limits

As a test, six supercells were drawn from the harmonic phonons' own distribution of displacements, with zero-point motion. This is the rms force that the harmonic constants miss in them, as a share of the whole, at the first of 100, 300 and 600 K where it passes 40%. The test's supercell is smaller than the phonons', and has harmonic constants of its own. A large share need not shift an element's mean frequency much.

| T (K) | All atoms of S12 | Mg | S | V | Se |
| --- | --- | --- | --- | --- | --- |
| 600 | 33% | 40% | 30% | 35% | 36% |

The motion is harmonic, so the peaks are symmetric. These values have no error bar of their own. The potential has no spins, so magnetic order, its heat capacity and its coupling to the lattice are left out. For Mg in S12 40% of the rms force isn't harmonic at 600 K, so that element's motion is rough from there. No separate long-range electric term is added to the phonons, so the splitting of longitudinal from transverse optical modes is missing at Γ and rough near it. The Mg–S shell has no clear end, as the next distance after 2.932 Å is 3.110 Å.

